# Simulated properties of RbMgAuBr4, polymorph S8

The nominal charges in RbMgAuBr4 are Rb +1, Mg +2, Au +1 and Br -1. A structure search gave the polymorphs and their orderings their names. “The learned potential” is the interatomic potential of that search. These logs supplement a report on the compound, whose other calculations supply the inputs that aren't derived here.

S8, an ordered state, as relaxed in r²SCAN+rVV10 with no U, in fractional coordinates:
P21; a 9.986, b 6.778, c 12.657, α 90.0, β 104.2, γ 90.0
Rb 2a 0.591 0.925 0.804
Rb 2a 0.908 0.225 0.196
Mg 2a 0.696 0.316 0.549
Mg 2a 0.804 0.834 0.451
Au 2a 0.112 0.873 0.119
Au 2a 0.388 0.279 0.881
Br 2a 0.678 0.442 0.743
Br 2a 0.822 0.709 0.257
Br 2a 0.605 0.305 0.015
Br 2a 0.105 0.348 0.016
Br 2a 0.432 0.141 0.547
Br 2a 0.068 0.009 0.453
Br 2a 0.680 0.154 0.360
Br 2a 0.820 0.995 0.640
Rb has 8 Br at 3.36–3.74 Å; Mg has 6 Br at 2.60–2.89 Å; Au has 2 Br at 2.41–2.42 Å.
By those neighbours, the Rb polyhedra share corners and edges with one another and form sheets; the Mg polyhedra share corners and edges with one another and form sheets; no two Au share an anion. All the bonds between cations and anions together form a three-dimensional network.

A calculation below may use another cell or other axes, or relax the structure again.

## Thermal expansion and heat capacity of polymorph S8

The phonons here are calculated in the learned interatomic potential that was used for the structure search.

A harmonic crystal doesn't expand. A real one does because its frequencies change with strain, so that straining it can lower the phonons' free energy at the cost of some elastic energy. Two routes are taken. The first expands to first order about the static structure, which gives every direction. The second finds the least of the free energy over several volumes, which also gives the bulk modulus against temperature, but it keeps the static shape of the cell at each volume. Neither includes the change of frequency that the phonons' own amplitudes bring.

### Polymorph S8

The structure (P2_1, 28 atoms) was taken from DFT and relaxed again in the learned potential, since phonons need a structure at rest in the forces that are used. Its volume went from 29.660 to 29.371 Å³ per atom, a change of −1.0%, and the furthest that an atom moved within the cell was 0.057 Å. The conventional cell is then a = 9.943, b = 6.774 and c = 12.595 Å, with α = 90.0°, β = 104.2° and γ = 90.0°.

The force constants come from moving each of the 28 atoms of the primitive cell by ±0.02 Å along three axes, in a supercell of 196 atoms whose shortest repeat is 18.5 Å. On a mesh of 12×8×6 wave vectors, which avoids Γ, the frequencies reach 8.95 THz and average 3.35 THz. The lowest is 0.04 THz, so none is imaginary.

The mesh's modes are spread as follows, per atom of the crystal. Each mode is divided among the elements by their shares of its kinetic energy.

| Frequency (THz) | All | Mg | Br | Rb | Au |
| --- | --- | --- | --- | --- | --- |
| 0.00 to 0.30 | 0.0072 | 0.0002 | 0.0039 | 0.0008 | 0.0023 |
| 0.30 to 0.60 | 0.0609 | 0.0009 | 0.0329 | 0.0052 | 0.0219 |
| 0.60 to 0.90 | 0.1332 | 0.0016 | 0.0574 | 0.0160 | 0.0582 |
| 0.90 to 1.19 | 0.2393 | 0.0024 | 0.0866 | 0.0368 | 0.1135 |
| 1.19 to 1.49 | 0.1663 | 0.0041 | 0.0763 | 0.0281 | 0.0578 |
| 1.49 to 1.79 | 0.2160 | 0.0070 | 0.1235 | 0.0464 | 0.0391 |
| 1.79 to 2.09 | 0.2707 | 0.0094 | 0.1454 | 0.0838 | 0.0322 |
| 2.09 to 2.39 | 0.2566 | 0.0102 | 0.1558 | 0.0716 | 0.0190 |
| 2.39 to 2.69 | 0.2586 | 0.0090 | 0.1701 | 0.0646 | 0.0149 |
| 2.69 to 2.98 | 0.2093 | 0.0070 | 0.1386 | 0.0578 | 0.0059 |
| 2.98 to 3.28 | 0.1230 | 0.0096 | 0.1016 | 0.0094 | 0.0024 |
| 3.28 to 3.58 | 0.1295 | 0.0074 | 0.1161 | 0.0048 | 0.0011 |
| 3.58 to 3.88 | 0.0611 | 0.0041 | 0.0560 | 0.0006 | 0.0004 |
| 3.88 to 4.18 | 0.0112 | 0.0006 | 0.0104 | 0.0001 | 0.0000 |
| 4.18 to 4.48 | 0.1147 | 0.0098 | 0.1035 | 0.0010 | 0.0004 |
| 4.48 to 4.77 | 0.0613 | 0.0136 | 0.0472 | 0.0003 | 0.0002 |
| 4.77 to 5.07 | 0.0219 | 0.0124 | 0.0095 | 0.0001 | 0.0000 |
| 5.07 to 5.37 | 0.0208 | 0.0144 | 0.0064 | 0.0001 | 0.0000 |
| 5.37 to 5.67 | 0.0300 | 0.0223 | 0.0076 | 0.0001 | 0.0000 |
| 5.67 to 5.97 | 0.0169 | 0.0129 | 0.0039 | 0.0001 | 0.0000 |
| 5.97 to 6.27 | 0.1508 | 0.0184 | 0.1317 | 0.0004 | 0.0004 |
| 6.27 to 6.56 | 0.0122 | 0.0005 | 0.0115 | 0.0000 | 0.0000 |
| 6.86 to 7.16 | 0.0198 | 0.0163 | 0.0033 | 0.0000 | 0.0002 |
| 7.16 to 7.46 | 0.0727 | 0.0435 | 0.0200 | 0.0001 | 0.0091 |
| 7.46 to 7.76 | 0.1388 | 0.0208 | 0.0709 | 0.0001 | 0.0470 |
| 7.76 to 8.06 | 0.0544 | 0.0430 | 0.0092 | 0.0001 | 0.0022 |
| 8.06 to 8.36 | 0.0024 | 0.0021 | 0.0003 | 0.0000 | 0.0000 |
| 8.36 to 8.65 | 0.0872 | 0.0777 | 0.0092 | 0.0001 | 0.0001 |
| 8.65 to 8.95 | 0.0533 | 0.0473 | 0.0058 | 0.0001 | 0.0002 |

#### Heat capacity and entropy

With x = hν/kT, a mode adds k·x²eˣ/(eˣ − 1)² to the heat capacity, k[x/(eˣ − 1) − ln(1 − e⁻ˣ)] to the entropy, and hν/2 + kT ln(1 − e⁻ˣ) to the free energy. These are averaged over the mesh, and given per atom. The mean square frequency is 16.57 THz², which corresponds to a Debye temperature of (h/k)·√(5⟨ν²⟩/3) = 252 K.

| T (K) | Free energy (meV) | Energy (meV) | Entropy (k) | Cv (k) | Cv (J/(g K)) |
| --- | --- | --- | --- | --- | --- |
| 0 | 20.81 | 20.81 | 0.0000 | 0.0000 | 0.0000 |
| 30 | 20.27 | 21.85 | 0.6127 | 1.0135 | 0.0942 |
| 40 | 19.59 | 22.88 | 0.9539 | 1.3598 | 0.1263 |
| 50 | 18.63 | 24.17 | 1.2873 | 1.6271 | 0.1512 |
| 75 | 15.02 | 28.21 | 2.0409 | 2.0810 | 0.1934 |
| 100 | 9.91 | 33.01 | 2.6806 | 2.3586 | 0.2192 |
| 125 | 3.54 | 38.30 | 3.2274 | 2.5357 | 0.2356 |
| 150 | −3.94 | 43.90 | 3.7007 | 2.6524 | 0.2465 |
| 200 | −21.64 | 55.65 | 4.4845 | 2.7877 | 0.2590 |
| 250 | −42.36 | 67.83 | 5.1150 | 2.8584 | 0.2656 |
| 300 | −65.57 | 80.24 | 5.6401 | 2.8993 | 0.2694 |
| 350 | −90.86 | 92.79 | 6.0891 | 2.9249 | 0.2718 |
| 400 | −117.96 | 105.43 | 6.4808 | 2.9419 | 0.2734 |
| 450 | −146.64 | 118.14 | 6.8280 | 2.9538 | 0.2745 |
| 500 | −176.74 | 130.88 | 7.1397 | 2.9623 | 0.2753 |
| 600 | −240.67 | 156.46 | 7.6809 | 2.9736 | 0.2763 |
| 700 | −308.89 | 182.12 | 8.1398 | 2.9805 | 0.2769 |
| 800 | −380.78 | 207.82 | 8.5381 | 2.9850 | 0.2774 |
| 900 | −455.91 | 233.56 | 8.8899 | 2.9880 | 0.2777 |
| 1000 | −533.89 | 259.32 | 9.2049 | 2.9903 | 0.2779 |

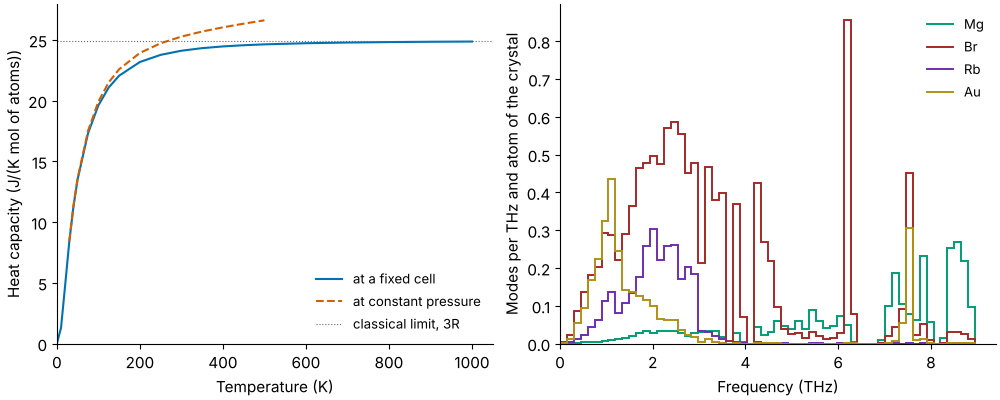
The lattice's heat capacity in S8 (left), and the density of the phonons from which it comes, divided among the elements by their shares of each mode's kinetic energy (right). The curve at constant pressure ends before the strain from warming passes 1.7% in the mean or 3% in one direction.

#### Stiffness

The cell was strained by ±0.6% in each of the six Voigt directions, with shears as engineering strains, and its atoms were relaxed each time. x, y and z are the Cartesian axes in which the conventional cell's unit vectors are a = (1.000, 0.000, 0.000), b = (0.000, 1.000, 0.000), c = (−0.245, 0.000, 0.969). Stresses are in GPa, and positive in tension.

| Strain | xx | yy | zz | yz | xz | xy | Energy (meV/atom) | Largest shift (Å) |
| --- | --- | --- | --- | --- | --- | --- | --- | --- |
| +xx | 0.150 | 0.052 | 0.121 | 0.000 | 0.011 | 0.000 | 0.085 | 0.022 |
| −xx | −0.174 | −0.061 | −0.126 | 0.000 | −0.012 | 0.000 | 0.093 | 0.021 |
| +yy | 0.054 | 0.198 | 0.066 | 0.000 | −0.011 | 0.000 | 0.110 | 0.014 |
| −yy | −0.059 | −0.207 | −0.068 | 0.000 | 0.011 | 0.000 | 0.113 | 0.013 |
| +zz | 0.118 | 0.065 | 0.199 | 0.000 | 0.042 | 0.000 | 0.111 | 0.019 |
| −zz | −0.127 | −0.069 | −0.209 | 0.000 | −0.047 | 0.000 | 0.114 | 0.020 |
| +yz | 0.000 | −0.001 | 0.000 | 0.024 | 0.000 | −0.007 | 0.015 | 0.015 |
| −yz | 0.000 | −0.001 | 0.000 | −0.024 | 0.000 | 0.007 | 0.015 | 0.015 |
| +xz | 0.012 | −0.012 | 0.045 | 0.000 | 0.083 | 0.000 | 0.046 | 0.048 |
| −xz | −0.011 | 0.009 | −0.045 | 0.000 | −0.083 | 0.000 | 0.046 | 0.046 |
| +xy | 0.000 | −0.001 | 0.000 | −0.007 | 0.000 | 0.058 | 0.034 | 0.005 |
| −xy | 0.000 | −0.001 | 0.000 | 0.007 | 0.000 | −0.058 | 0.034 | 0.005 |

Each column of the stiffness is the difference between two such stresses over 0.012. So C₁₁ = (0.150 − (−0.174))/0.012 = 27.0 GPa. Making the matrix symmetric and giving it the relaxed structure's symmetry changes no entry by more than 0.1 GPa.

| C (GPa) | xx | yy | zz | yz | xz | xy |
| --- | --- | --- | --- | --- | --- | --- |
| xx | 27.0 | 9.4 | 20.5 | 0.0 | 1.9 | 0.0 |
| yy | 9.4 | 33.8 | 11.1 | 0.0 | −1.8 | 0.0 |
| zz | 20.5 | 11.1 | 34.0 | 0.0 | 7.5 | 0.0 |
| yz | 0.0 | 0.0 | 0.0 | 4.1 | 0.0 | −1.1 |
| xz | 1.9 | −1.8 | 7.5 | 0.0 | 13.8 | 0.0 |
| xy | 0.0 | 0.0 | 0.0 | −1.1 | 0.0 | 9.7 |

Its least eigenvalue is 3.9 GPa, so it resists every strain. Its inverse is the compliance S, and one over the sum of S's upper left nine entries is the static bulk modulus under even pressure, 19.0 GPa.

#### Grüneisen parameters

The force constants were calculated again in each of the twelve strained cells. A mode with eigenvector e and angular frequency ω then has γᵢ = −⟨e|∂D/∂εᵢ|e⟩/(2ω²) = −∂ln ω/∂εᵢ, where D is the dynamical matrix, and its volume parameter is the mean of γ along x, y and z. The optical modes at Γ are these. Each tensor is given the relaxed structure's symmetry, since a supercell can have less. Modes within 0.005 THz share their mean. No separate long-range electric term is added to the phonons, so the splitting of longitudinal from transverse optical modes is missing at Γ and rough near it.

| Mode | THz | Mostly | γ xx | γ yy | γ zz | γ volume |
| --- | --- | --- | --- | --- | --- | --- |
| 4 | 0.48 | Br 62% | 3.04 | 4.78 | −0.61 | 2.40 |
| 5 | 0.56 | Br 80% | 0.56 | 4.18 | 2.39 | 2.38 |
| 6 | 0.82 | Au 51% | 1.56 | 1.26 | 1.27 | 1.36 |
| 7 | 0.98 | Au 47% | 0.55 | 2.40 | 1.64 | 1.53 |
| 8 | 1.00 | Au 53% | 1.24 | 1.67 | 2.54 | 1.82 |
| 9 | 1.02 | Au 52% | 1.75 | 1.10 | 1.47 | 1.44 |
| 10 | 1.08 | Au 44% | 1.69 | 2.04 | 1.77 | 1.83 |
| 11 | 1.08 | Au 52% | 1.69 | 2.04 | 1.77 | 1.83 |
| 12 | 1.12 | Br 57% | 1.28 | 2.33 | 1.80 | 1.80 |
| 13 | 1.17 | Au 44% | 2.81 | 0.69 | 2.13 | 1.87 |
| 14 | 1.28 | Au 47% | 1.63 | 2.64 | 2.40 | 2.22 |
| 15 | 1.30 | Au 61% | 0.61 | 1.48 | 0.35 | 0.82 |
| 16 | 1.37 | Au 44% | 2.00 | 1.18 | 1.99 | 1.72 |
| 17 | 1.45 | Au 45% | 1.18 | 0.74 | 1.02 | 0.98 |
| 18 | 1.50 | Br 71% | 2.05 | 1.40 | 2.12 | 1.86 |
| 19 | 1.52 | Br 57% | 1.90 | 1.10 | 0.22 | 1.07 |
| 20 | 1.62 | Br 42% | 2.09 | 1.85 | 1.64 | 1.86 |
| 21 | 1.64 | Br 70% | 4.11 | 2.74 | 1.09 | 2.65 |
| 22 | 1.76 | Br 45% | 1.42 | 3.32 | 2.51 | 2.42 |
| 23 | 1.77 | Br 68% | 1.84 | 1.09 | 2.11 | 1.68 |
| 24 | 1.79 | Br 44% | 0.54 | 1.23 | 1.31 | 1.03 |
| 25 | 1.86 | Rb 44% | 0.69 | 1.03 | 1.94 | 1.22 |
| 26 | 1.88 | Br 46% | 1.53 | 1.19 | 2.56 | 1.76 |
| 27 | 1.91 | Br 65% | 1.38 | 1.27 | 1.81 | 1.49 |
| 28 | 1.95 | Br 47% | 6.37 | 1.92 | 2.67 | 3.65 |
| 29 | 2.03 | Br 54% | 0.73 | 2.29 | 1.83 | 1.62 |
| 30 | 2.07 | Br 47% | 1.59 | 1.50 | 3.02 | 2.04 |
| 31 | 2.10 | Br 42% | 3.30 | 1.90 | 1.23 | 2.14 |
| 32 | 2.10 | Br 68% | 3.30 | 1.90 | 1.23 | 2.14 |
| 33 | 2.16 | Br 68% | 1.70 | 1.65 | 2.27 | 1.88 |
| 34 | 2.18 | Br 52% | 3.95 | 1.48 | 1.44 | 2.29 |
| 35 | 2.27 | Br 87% | 3.79 | 2.85 | 1.82 | 2.82 |
| 36 | 2.27 | Br 78% | 3.79 | 2.85 | 1.82 | 2.82 |
| 37 | 2.31 | Rb 58% | 2.94 | 1.48 | 3.46 | 2.63 |
| 38 | 2.33 | Br 82% | 2.76 | 2.43 | 1.75 | 2.31 |
| 39 | 2.35 | Br 63% | 1.32 | 1.69 | 1.14 | 1.38 |
| 40 | 2.39 | Br 48% | 2.65 | 1.80 | 1.70 | 2.05 |
| 41 | 2.45 | Br 48% | 1.83 | 0.99 | 3.67 | 2.16 |
| 42 | 2.57 | Br 62% | 1.79 | 1.56 | 1.51 | 1.62 |
| 43 | 2.57 | Br 83% | 1.79 | 1.56 | 1.51 | 1.62 |
| 44 | 2.58 | Br 86% | 1.79 | 1.56 | 1.51 | 1.62 |
| 45 | 2.63 | Br 55% | 1.59 | 1.29 | 2.07 | 1.65 |
| 46 | 2.72 | Br 48% | 2.19 | 0.93 | 2.22 | 1.78 |
| 47 | 2.83 | Br 90% | 2.05 | 1.05 | 1.76 | 1.62 |
| 48 | 2.89 | Br 83% | 1.46 | 1.24 | 1.53 | 1.41 |
| 49 | 2.95 | Br 60% | 1.89 | 1.65 | 2.53 | 2.02 |
| 50 | 2.98 | Rb 49% | 2.76 | 0.70 | 2.76 | 2.07 |
| 51 | 2.99 | Br 66% | 2.95 | 0.73 | 1.72 | 1.80 |
| 52 | 3.11 | Br 78% | 2.38 | 1.18 | 0.99 | 1.52 |
| 53 | 3.17 | Br 90% | 1.19 | 1.61 | 1.23 | 1.34 |
| 54 | 3.20 | Br 87% | 0.87 | 1.30 | 0.94 | 1.04 |
| 55 | 3.24 | Br 79% | 0.33 | 1.05 | 0.40 | 0.59 |
| 56 | 3.41 | Br 94% | 1.18 | 1.96 | 0.52 | 1.22 |
| 57 | 3.42 | Br 96% | 1.18 | 1.96 | 0.52 | 1.22 |
| 58 | 3.52 | Br 97% | 0.71 | 2.31 | 0.90 | 1.31 |
| 59 | 3.74 | Br 73% | −0.85 | 0.06 | 0.51 | −0.10 |
| 60 | 3.81 | Br 88% | 0.69 | −0.10 | 0.74 | 0.44 |
| 61 | 4.28 | Br 94% | 0.26 | 0.39 | 0.99 | 0.55 |
| 62 | 4.30 | Br 98% | 0.29 | 1.02 | 0.60 | 0.64 |
| 63 | 4.39 | Br 97% | 0.33 | 1.45 | 0.54 | 0.77 |
| 64 | 4.52 | Br 64% | 3.77 | 0.68 | 0.81 | 1.75 |
| 65 | 4.59 | Br 98% | 1.43 | 0.66 | 0.66 | 0.92 |
| 66 | 4.61 | Mg 56% | 2.32 | −0.04 | 0.81 | 1.03 |
| 67 | 5.60 | Mg 74% | 2.29 | 2.26 | 0.53 | 1.69 |
| 68 | 5.95 | Mg 79% | 0.69 | 0.57 | 0.41 | 0.56 |
| 69 | 6.15 | Br 97% | 0.31 | −0.05 | 0.69 | 0.32 |
| 70 | 6.21 | Br 96% | 0.29 | −0.07 | 0.62 | 0.28 |
| 71 | 6.22 | Br 94% | 0.34 | −0.05 | 0.69 | 0.33 |
| 72 | 6.30 | Br 99% | 0.35 | −0.02 | 0.65 | 0.33 |
| 73 | 6.99 | Mg 83% | −0.16 | 2.07 | 0.90 | 0.93 |
| 74 | 7.17 | Mg 77% | −0.24 | 2.21 | 0.70 | 0.89 |
| 75 | 7.48 | Br 57% | 0.29 | 0.00 | 0.60 | 0.30 |
| 76 | 7.48 | Br 58% | 0.25 | −0.12 | 0.60 | 0.24 |
| 77 | 7.50 | Br 56% | 0.30 | −0.07 | 0.56 | 0.26 |
| 78 | 7.55 | Br 57% | 0.21 | 0.07 | 0.57 | 0.28 |
| 79 | 7.67 | Mg 85% | 0.29 | 1.06 | 0.82 | 0.72 |
| 80 | 7.84 | Mg 83% | 0.06 | 0.80 | 0.84 | 0.56 |
| 81 | 8.33 | Mg 89% | 0.15 | 0.35 | 1.16 | 0.55 |
| 82 | 8.49 | Mg 88% | −0.01 | 0.91 | 0.73 | 0.54 |
| 83 | 8.57 | Mg 92% | 0.01 | 0.45 | 0.81 | 0.43 |
| 84 | 8.78 | Mg 86% | 0.13 | 0.52 | 0.76 | 0.47 |

Over the whole mesh, with the branches numbered by frequency at each wave vector:

| Branch | Range (THz) | Mean γ | Its standard deviation | Heat capacity at 300 K (k) | Mostly |
| --- | --- | --- | --- | --- | --- |
| 1 | 0.04 to 0.70 | 1.96 | 1.03 | 0.993 | Br 52% |
| 2 | 0.14 to 0.74 | 1.78 | 0.50 | 0.999 | Br 49% |
| 3 | 0.23 to 0.80 | 1.84 | 0.50 | 0.999 | Br 48% |
| 4 | 0.47 to 0.84 | 1.77 | 0.33 | 0.999 | Br 46% |
| 5 | 0.57 to 0.97 | 2.01 | 0.41 | 0.999 | Br 43% |
| 6 | 0.74 to 0.98 | 2.03 | 0.30 | 0.998 | Au 44% |
| 7 | 0.84 to 1.03 | 1.89 | 0.29 | 0.998 | Au 44% |
| 8 | 0.91 to 1.06 | 1.89 | 0.22 | 0.998 | Au 44% |
| 9 | 0.94 to 1.10 | 1.98 | 0.24 | 0.998 | Au 45% |
| 10 | 0.99 to 1.13 | 1.73 | 0.26 | 0.998 | Au 49% |
| 11 | 1.05 to 1.18 | 1.68 | 0.24 | 0.997 | Au 50% |
| 12 | 1.09 to 1.20 | 1.60 | 0.23 | 0.997 | Au 53% |
| 13 | 1.12 to 1.30 | 1.57 | 0.32 | 0.997 | Au 49% |
| 14 | 1.16 to 1.34 | 1.61 | 0.37 | 0.997 | Au 44% |
| 15 | 1.25 to 1.46 | 1.83 | 0.34 | 0.996 | Br 51% |
| 16 | 1.27 to 1.49 | 1.78 | 0.31 | 0.996 | Br 49% |
| 17 | 1.35 to 1.62 | 1.92 | 0.40 | 0.995 | Br 54% |
| 18 | 1.41 to 1.65 | 1.81 | 0.31 | 0.995 | Br 56% |
| 19 | 1.47 to 1.68 | 1.65 | 0.37 | 0.995 | Br 55% |
| 20 | 1.53 to 1.70 | 1.78 | 0.37 | 0.994 | Br 58% |
| 21 | 1.60 to 1.75 | 1.86 | 0.45 | 0.994 | Br 59% |
| 22 | 1.66 to 1.77 | 1.84 | 0.45 | 0.994 | Br 57% |
| 23 | 1.67 to 1.83 | 1.81 | 0.40 | 0.993 | Br 58% |
| 24 | 1.72 to 1.86 | 1.91 | 0.39 | 0.993 | Br 56% |
| 25 | 1.79 to 1.92 | 1.87 | 0.34 | 0.993 | Br 53% |
| 26 | 1.84 to 1.94 | 1.85 | 0.29 | 0.992 | Br 53% |
| 27 | 1.87 to 2.01 | 1.89 | 0.35 | 0.992 | Br 54% |
| 28 | 1.91 to 2.04 | 1.94 | 0.40 | 0.992 | Br 54% |
| 29 | 1.95 to 2.10 | 1.85 | 0.30 | 0.991 | Br 52% |
| 30 | 1.97 to 2.12 | 1.94 | 0.29 | 0.991 | Br 54% |
| 31 | 2.01 to 2.17 | 2.04 | 0.35 | 0.991 | Br 54% |
| 32 | 2.04 to 2.19 | 1.95 | 0.39 | 0.990 | Br 59% |
| 33 | 2.09 to 2.24 | 1.95 | 0.40 | 0.990 | Br 61% |
| 34 | 2.16 to 2.28 | 1.98 | 0.47 | 0.990 | Br 62% |
| 35 | 2.20 to 2.32 | 1.97 | 0.45 | 0.989 | Br 64% |
| 36 | 2.25 to 2.34 | 1.95 | 0.35 | 0.989 | Br 64% |
| 37 | 2.29 to 2.38 | 2.16 | 0.37 | 0.988 | Br 59% |
| 38 | 2.31 to 2.45 | 2.14 | 0.48 | 0.988 | Br 59% |
| 39 | 2.35 to 2.50 | 2.10 | 0.52 | 0.988 | Br 59% |
| 40 | 2.40 to 2.54 | 1.95 | 0.37 | 0.987 | Br 61% |
| 41 | 2.44 to 2.59 | 1.85 | 0.30 | 0.987 | Br 65% |
| 42 | 2.46 to 2.61 | 1.75 | 0.28 | 0.987 | Br 68% |
| 43 | 2.49 to 2.64 | 1.86 | 0.44 | 0.986 | Br 70% |
| 44 | 2.52 to 2.68 | 1.96 | 0.35 | 0.986 | Br 68% |
| 45 | 2.58 to 2.75 | 1.85 | 0.20 | 0.985 | Br 67% |
| 46 | 2.59 to 2.77 | 1.78 | 0.25 | 0.984 | Br 70% |
| 47 | 2.74 to 2.84 | 1.85 | 0.29 | 0.984 | Br 67% |
| 48 | 2.75 to 2.88 | 1.83 | 0.28 | 0.983 | Br 64% |
| 49 | 2.81 to 2.95 | 1.82 | 0.17 | 0.983 | Br 65% |
| 50 | 2.82 to 2.97 | 1.94 | 0.11 | 0.982 | Br 62% |
| 51 | 2.90 to 3.08 | 1.82 | 0.23 | 0.981 | Br 72% |
| 52 | 2.92 to 3.19 | 1.67 | 0.29 | 0.980 | Br 79% |
| 53 | 3.00 to 3.23 | 1.22 | 0.21 | 0.979 | Br 86% |
| 54 | 3.15 to 3.25 | 1.04 | 0.12 | 0.978 | Br 86% |
| 55 | 3.23 to 3.43 | 0.96 | 0.18 | 0.977 | Br 86% |
| 56 | 3.28 to 3.46 | 1.00 | 0.18 | 0.976 | Br 87% |
| 57 | 3.39 to 3.56 | 1.04 | 0.15 | 0.975 | Br 92% |
| 58 | 3.46 to 3.58 | 0.99 | 0.17 | 0.974 | Br 93% |
| 59 | 3.74 to 3.91 | 0.74 | 0.27 | 0.970 | Br 90% |
| 60 | 3.81 to 3.97 | 0.84 | 0.22 | 0.969 | Br 93% |
| 61 | 4.20 to 4.30 | 0.59 | 0.13 | 0.962 | Br 91% |
| 62 | 4.25 to 4.33 | 0.65 | 0.09 | 0.962 | Br 88% |
| 63 | 4.33 to 4.48 | 0.72 | 0.10 | 0.960 | Br 91% |
| 64 | 4.45 to 4.57 | 0.95 | 0.23 | 0.958 | Br 89% |
| 65 | 4.58 to 5.12 | 1.22 | 0.13 | 0.953 | Br 61% |
| 66 | 4.62 to 5.30 | 1.17 | 0.16 | 0.949 | Mg 57% |
| 67 | 5.29 to 5.76 | 1.10 | 0.31 | 0.938 | Mg 75% |
| 68 | 5.53 to 6.18 | 0.67 | 0.15 | 0.928 | Mg 68% |
| 69 | 6.15 to 6.21 | 0.33 | 0.05 | 0.922 | Br 94% |
| 70 | 6.19 to 6.23 | 0.31 | 0.02 | 0.922 | Br 97% |
| 71 | 6.22 to 6.27 | 0.33 | 0.03 | 0.921 | Br 94% |
| 72 | 6.22 to 6.30 | 0.33 | 0.02 | 0.921 | Br 96% |
| 73 | 6.99 to 7.29 | 0.89 | 0.04 | 0.898 | Mg 82% |
| 74 | 7.17 to 7.39 | 0.74 | 0.09 | 0.894 | Mg 73% |
| 75 | 7.41 to 7.49 | 0.35 | 0.06 | 0.889 | Br 50% |
| 76 | 7.45 to 7.51 | 0.29 | 0.06 | 0.889 | Br 55% |
| 77 | 7.49 to 7.53 | 0.25 | 0.01 | 0.888 | Br 58% |
| 78 | 7.51 to 7.60 | 0.31 | 0.06 | 0.887 | Br 52% |
| 79 | 7.56 to 7.95 | 0.51 | 0.08 | 0.881 | Mg 69% |
| 80 | 7.77 to 7.97 | 0.54 | 0.05 | 0.878 | Mg 81% |
| 81 | 8.33 to 8.55 | 0.57 | 0.03 | 0.861 | Mg 89% |
| 82 | 8.42 to 8.64 | 0.56 | 0.03 | 0.858 | Mg 89% |
| 83 | 8.50 to 8.79 | 0.53 | 0.04 | 0.855 | Mg 89% |
| 84 | 8.69 to 8.95 | 0.51 | 0.03 | 0.850 | Mg 88% |

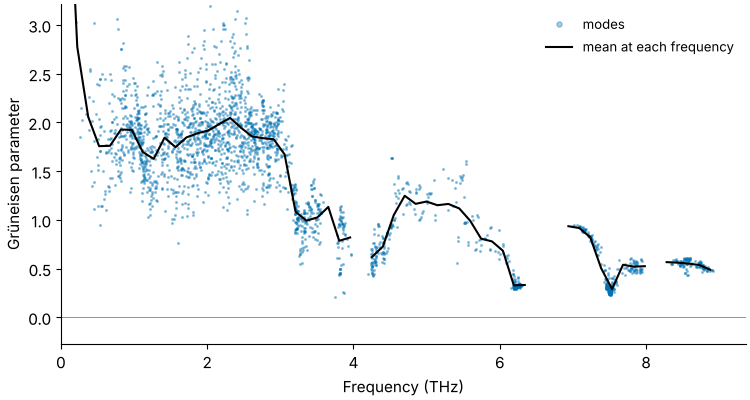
The volume Grüneisen parameters of 2,500 modes of S8 picked at random from the mesh, of which 10 lie outside the plot. A positive one softens as the crystal swells. Modes with a negative one hold 0.0% of the heat capacity at 300 K.

#### Expansion to first order

Warming at a fixed cell builds up a thermal pressure, positive in compression, whose slope with temperature is Σ c·γᵢ/V over the modes, where c is a mode's heat capacity. Letting the cell yield turns that into α = S·Σ c·γ/V. At 300 K, Cv = 2.8993 k per atom and V = 29.371 Å³ per atom, so Cv/V = 1.3629 MPa/K.

| Direction | γ, weighted by heat capacity | Thermal pressure's slope (MPa/K) | α (10⁻⁶/K) |
| --- | --- | --- | --- |
| xx | 1.540 | 2.099 | 52.47 |
| yy | 1.378 | 1.878 | 32.18 |
| zz | 1.409 | 1.920 | 21.34 |
| yz | 0.000 | 0.000 | 0.00 |
| xz | −0.175 | −0.239 | −31.94 |
| xy | 0.000 | 0.000 | 0.00 |

The first three add up to a volume coefficient of 106.0×10⁻⁶/K, and the shears are engineering strains. The tensor's principal values are 14.6, 32.2, 59.2×10⁻⁶/K. Zero-point motion alone swells the static cell by 0.63% in volume. The heat capacity at constant pressure adds T·V·α·C·α, which is 0.1399 k per atom at 300 K.

| T (K) | γ = αBV/Cv | α along a (10⁻⁶/K) | along b | along c | α volume | Volume over the static one (%) | Cp (J/(K mol of atoms)) |
| --- | --- | --- | --- | --- | --- | --- | --- |
| 30 | 1.880 | 22.59 | 14.99 | 14.81 | 47.23 | 0.684 | 8.450 |
| 40 | 1.838 | 31.10 | 18.93 | 18.60 | 61.96 | 0.739 | 11.360 |
| 50 | 1.793 | 37.14 | 21.69 | 21.17 | 72.31 | 0.806 | 13.621 |
| 75 | 1.690 | 45.39 | 25.85 | 24.83 | 87.14 | 1.008 | 17.503 |
| 100 | 1.616 | 48.85 | 28.12 | 26.83 | 94.48 | 1.236 | 19.922 |
| 125 | 1.569 | 50.44 | 29.49 | 28.10 | 98.59 | 1.477 | 21.506 |
| 150 | 1.538 | 51.26 | 30.37 | 28.95 | 101.10 | 1.727 | 22.585 |
| 200 | 1.503 | 52.00 | 31.37 | 29.96 | 103.84 | 2.241 | 23.924 |
| 250 | 1.485 | 52.30 | 31.88 | 30.49 | 105.21 | 2.764 | 24.722 |
| 300 | 1.475 | 52.45 | 32.18 | 30.81 | 105.99 | 3.292 | 25.269 |
| 350 | 1.469 | 52.54 | 32.37 | 31.01 | 106.46 | 3.823 | 25.687 |
| 400 | 1.464 | 52.59 | 32.49 | 31.14 | 106.78 | 4.356 | 26.033 |
| 450 | 1.462 | 52.63 | 32.57 | 31.23 | 107.00 | 4.891 | 26.335 |
| 500 | 1.459 | 52.65 | 32.64 | 31.30 | 107.15 | 5.426 | 26.609 |

Under 30 K the mesh is too coarse for the few modes that count. By 600 K the strain from warming has passed 1.7% in the mean or 3% in one direction, and a theory of first order gives no value.

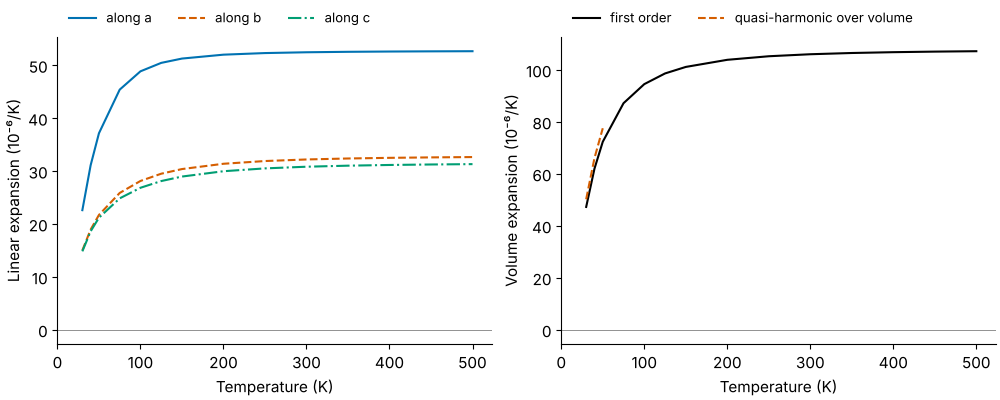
The coefficients of thermal expansion of S8, along the conventional cell's axes to first order (left) and of its volume (right). The first-order curves end before the strain from warming passes 1.7% in the mean or 3% in one direction. The quasi-harmonic curve ends where its least free energy leaves the volumes in the fit, or at 1,000 K.

#### The quasi-harmonic approximation over volume

At each of these volumes the cell's shape and the atoms were relaxed in the static potential, and the phonons were calculated again. Energies are in meV per atom, the static one being measured from the static minimum.

| Change (%) | Volume (Å³/atom) | Static energy | Static pressure (GPa) | Lowest mode (THz) | Mean (THz) | Phonons' free energy at 0 K | 300 K | 600 K | 900 K | In the fit |
| --- | --- | --- | --- | --- | --- | --- | --- | --- | --- | --- |
| −3.5 | 28.343 | 2.37 | 0.771 | 0.06 | 3.487 | 21.63 | −61.67 | −233.00 | −444.44 | yes |
| −2.0 | 28.784 | 0.74 | 0.416 | 0.06 | 3.428 | 21.27 | −63.31 | −236.23 | −449.27 | yes |
| −1.0 | 29.078 | 0.18 | 0.199 | 0.05 | 3.391 | 21.04 | −64.43 | −238.44 | −452.57 | yes |
| 0.0 | 29.371 | 0.00 | 0.000 | 0.04 | 3.355 | 20.81 | −65.57 | −240.67 | −455.90 | yes |
| 1.0 | 29.665 | 0.17 | −0.180 | 0.03 | 3.321 | 20.60 | −66.70 | −242.91 | −459.25 | yes |
| 2.0 | 29.959 | 0.64 | −0.327 | 0.01i | 3.293 | 20.43 | −67.80 | −245.07 | −462.48 | no |
| 3.5 | 30.399 | 1.68 | −0.402 | 0.03i | 3.292 | 20.42 | −68.93 | −247.36 | −465.91 | no |
| 5.0 | 30.840 | 2.88 | −0.480 | 0.03 | 3.290 | 20.41 | −69.63 | −248.79 | −468.07 | no |
| 7.0 | 31.427 | 4.97 | −0.665 | 0.04 | 3.258 | 20.21 | −71.03 | −251.57 | −472.25 | no |
| 9.5 | 32.161 | 8.48 | −0.860 | 0.04 | 3.217 | 19.96 | −73.01 | −255.52 | −478.17 | no |

Modes that are imaginary or under 0.1 THz are left out of the sums, and take their entropy with them. So the fit uses the longest run of volumes round the static one in which a real lowest mode keeps a third of its frequency, the share that is left out changes by under 0.05%, the cell relaxed, and the results lie on smooth curves.

The static energy is fitted by a third-order Birch–Murnaghan curve, which gives the calculated pressures within 0.01 GPa, and the phonons' free energy by a parabola, which misses it at 300 K by at most 0.006 meV per atom. Their sum F is least at the equilibrium volume. There B = V·∂²F/∂V², α = (∂s/∂V)/B with s the entropy, and Cp = Cv + T·V·B·α².

| T (K) | Volume (Å³/atom) | B (GPa) | α volume (10⁻⁶/K) | The same to first order | Cp (J/(K mol of atoms)) |
| --- | --- | --- | --- | --- | --- |
| 0 | 29.5542 | 18.7 | 0.0 | 0.0 | 0.000 |
| 50 | 29.6111 | 18.2 | 77.5 | 72.3 | 13.741 |

By 75 K the least free energy has left the volumes in the fit, and no value is given.

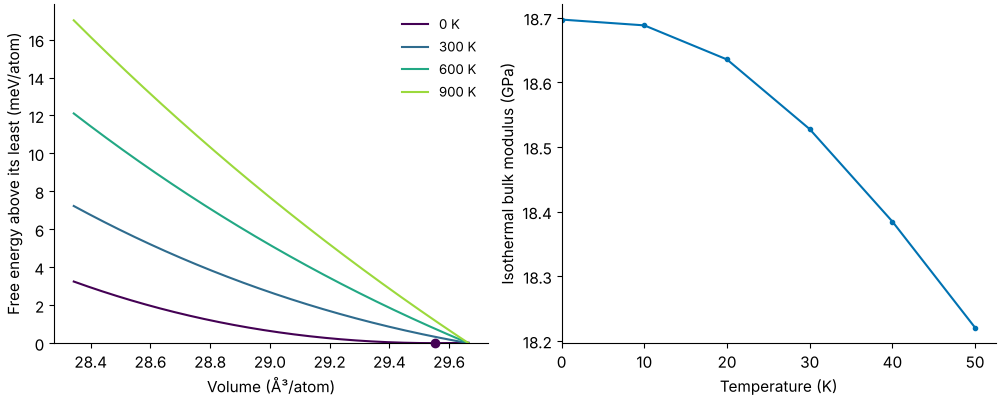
The fitted quasi-harmonic free energy of S8 against volume, each curve measured from its own lowest value, with a dot on each minimum that lies inside the range (left). The bulk modulus is the curvature at the minimum (right).

#### Error bars

The first-order calculation was repeated with a supercell of 112 atoms, a mesh of 8×6×4 and strains of ±1.0%. Its lowest mode is 0.12 THz. At 300 K the two runs give the following.

| Run | α along a (10⁻⁶/K) | along b | along c | α volume | γ = αBV/Cv | Static B (GPa) | Cp (J/(K mol of atoms)) | Entropy (J/(K mol of atoms)) |
| --- | --- | --- | --- | --- | --- | --- | --- | --- |
| Main | 52.45 | 32.18 | 30.81 | 105.99 | 1.47 | 18.97 | 25.27 | 46.89 |
| Repeated | 53.18 | 32.53 | 29.09 | 105.46 | 1.47 | 18.95 | 25.26 | 46.91 |

| Value | Source | Arithmetic | Change |
| --- | --- | --- | --- |
| Volume expansion, first order (10⁻⁶/K) | supercell, mesh and strain | 105.46 − 105.99 | −0.53 |
| Grüneisen parameter, αBV/Cv | supercell, mesh and strain | 1.47 − 1.47 | 0.00 |
| Cp (J/(K mol of atoms)) | supercell, mesh and strain | 25.26 − 25.27 | −0.01 |
| Cp (J/(K mol of atoms)) | the expansion's bar | 2 × 0.53/105.99 × 1.16, which is Cp − Cv | 0.01 |
| Vibrational entropy (J/(K mol of atoms)) | supercell, mesh and strain | 46.91 − 46.89 | 0.02 |
| Static bulk modulus (GPa) | supercell, mesh and strain | 18.95 − 18.97 | −0.02 |

A value's bar is the root of the sum of the squares of its changes, and at least one in the last place that is printed.

### The polymorph's values

| At 300 K | Value | Error bar | The bar covers |
| --- | --- | --- | --- |
| Volume expansion, first order (10⁻⁶/K) | 106.0 | ±0.5 | supercell, mesh and strain |
| Grüneisen parameter, αBV/Cv | 1.47 | ±0.01 | supercell, mesh and strain |
| Cp (J/(K mol of atoms)) | 25.27 | ±0.01 | supercell, mesh and strain; the expansion's bar |
| Vibrational entropy (J/(K mol of atoms)) | 46.89 | ±0.02 | supercell, mesh and strain |
| Static bulk modulus (GPa) | 19.0 | ±0.1 | supercell, mesh and strain |
| Cp (J/(g K)) | 0.282 | ±0.001 | supercell, mesh and strain; the expansion's bar |
| Debye temperature of the hot limit, from the mean square frequency (K) | 252 | not calculated | nothing |

The linear expansion of S8 at 300 K, to first order and in 10⁻⁶/K, is:

| Run | Along a | Along b | Along c | Least principal value | Middle | Greatest |
| --- | --- | --- | --- | --- | --- | --- |
| Main | 52.5 | 32.2 | 30.8 | 14.6 | 32.2 | 59.2 |
| Repeated with other settings | 53.2 | 32.5 | 29.1 | 13.7 | 32.5 | 59.2 |

As a test, six supercells were drawn from the harmonic phonons' own distribution of displacements, with zero-point motion. This is the rms force that the harmonic constants miss in them, as a share of the whole, at the first of 100, 300 and 600 K where it passes 40%. A large share need not shift an element's mean frequency much.

| T (K) | All atoms of S8 | Mg | Br | Rb | Au |
| --- | --- | --- | --- | --- | --- |
| 600 | 44% | 42% | 44% | 57% | 37% |

No bar covers anharmonicity beyond the quasi-harmonic level or the functional's error. For S8 the route over volume gave too little to compare with, so the expansion's bar lacks the two theories' difference, which may be its largest part. In S8 44% of the rms force at 600 K isn't harmonic, so its values at that temperature and above are rough. No separate long-range electric term is added to the phonons, so the splitting of longitudinal from transverse optical modes is missing at Γ and rough near it. Values above room temperature assume that the phase survives.

## Thermal conductivity of the lattice of polymorph S8

The phonons here are calculated in the learned interatomic potential that was used for the structure search.

Phonons carry heat in two ways. Each mode travels as a particle until it is scattered, which gives κ = Σ c·v·v·τ/V from its heat capacity c, group velocity v and lifetime τ. Where branches lie closer together than their widths, heat also passes between them like a wave. That second part, the coherence, comes from the terms of the Green–Kubo formula that join two different branches at one wave vector, each weighted by a Lorentzian of their difference in frequency with the sum of their widths. It is negligible in simple crystals, but its share grows with temperature, and it can dominate in large or soft cells. Both need the modes' widths, and so the cubic part of the energy.

### Polymorph S8

The structure (28 atoms in the primitive cell) is at rest in the potential, and its harmonic constants come from a supercell of 196 atoms.

#### How anharmonic it is

Six supercells were drawn at each temperature from the harmonic phonons' own distribution of displacements, with zero-point motion and without modes under 0.3 THz. The measure is the rms of the force that the harmonic constants miss, over the rms of the whole force. Perturbation theory is taken here to be rough where that passes 0.4.

| T (K) | All atoms | Mg | Br | Rb | Au |
| --- | --- | --- | --- | --- | --- |
| 100 | 0.216 | 0.244 | 0.209 | 0.258 | 0.205 |
| 300 | 0.335 | 0.371 | 0.331 | 0.397 | 0.306 |
| 600 | 0.440 | 0.425 | 0.440 | 0.572 | 0.374 |

#### Third-order force constants

Each atom of the primitive cell was moved by ±0.03 Å along each axis, together with each atom within 6.51 Å of it, in a supercell of 112 atoms. That took 38,592 supercells. From the force F on a third atom, Φ = −[F(+,+) − F(+,−) − F(−,+) + F(−,−)]/(4h²), where h is the step. The constants were kept for the 20,884 ordered sets of three atoms, the first in the primitive cell, that all lie within that range of one another. They should not depend on the order of the three, and averaging over the orders changed them by 0.93%. They should also sum to zero over any one atom, since moving the whole crystal costs nothing. The cut-off breaks that rule slightly, and restoring it changed them by 0.58%.

#### Widths

A mode decays into two others, or merges with one, at a rate given by the golden rule, and its width is that rate over 2π. The sum runs over a mesh of 240 wave vectors, of which 80 are distinct, with tetrahedra for the conservation of energy. Natural isotopes add a width that doesn't depend on temperature. Widths here are full widths in THz, and a lifetime is τ = 1/(2π × width). These are the optical modes at Γ. The rule fails for a mode that is wider than its frequency, and overstates the isotopes' width in a flat branch. No separate long-range electric term is added to the phonons, so the splitting of longitudinal from transverse optical modes is missing at Γ and rough near it.

| Mode | THz | Width at 100 K | 300 K | 600 K | From isotopes | Lifetime at 300 K (ps) |
| --- | --- | --- | --- | --- | --- | --- |
| 4 | 0.48 | 0.0123 | 0.0386 | 0.0775 | 0.0000 | 4.12 |
| 5 | 0.56 | 0.0212 | 0.0666 | 0.1339 | 0.0000 | 2.39 |
| 6 | 0.82 | 0.0078 | 0.0245 | 0.0493 | 0.0000 | 6.48 |
| 7 | 0.98 | 0.0170 | 0.0550 | 0.1109 | 0.0001 | 2.89 |
| 8 | 1.00 | 0.0180 | 0.0569 | 0.1143 | 0.0000 | 2.80 |
| 9 | 1.02 | 0.0191 | 0.0598 | 0.1201 | 0.0001 | 2.66 |
| 10 | 1.08 | 0.0272 | 0.0846 | 0.1698 | 0.0000 | 1.88 |
| 11 | 1.08 | 0.0159 | 0.0502 | 0.1009 | 0.0001 | 3.17 |
| 12 | 1.12 | 0.0353 | 0.1102 | 0.2212 | 0.0000 | 1.44 |
| 13 | 1.17 | 0.0151 | 0.0481 | 0.0968 | 0.0000 | 3.30 |
| 14 | 1.28 | 0.0294 | 0.0953 | 0.1925 | 0.0001 | 1.67 |
| 15 | 1.30 | 0.0196 | 0.0608 | 0.1220 | 0.0000 | 2.62 |
| 16 | 1.37 | 0.0234 | 0.0731 | 0.1468 | 0.0001 | 2.17 |
| 17 | 1.45 | 0.0228 | 0.0729 | 0.1470 | 0.0001 | 2.18 |
| 18 | 1.50 | 0.0218 | 0.0696 | 0.1403 | 0.0001 | 2.28 |
| 19 | 1.52 | 0.0232 | 0.0732 | 0.1472 | 0.0001 | 2.17 |
| 20 | 1.62 | 0.0296 | 0.0918 | 0.1842 | 0.0003 | 1.73 |
| 21 | 1.64 | 0.0293 | 0.0935 | 0.1883 | 0.0003 | 1.70 |
| 22 | 1.76 | 0.0569 | 0.1746 | 0.3501 | 0.0001 | 0.911 |
| 23 | 1.77 | 0.0439 | 0.1366 | 0.2743 | 0.0004 | 1.16 |
| 24 | 1.79 | 0.0479 | 0.1450 | 0.2902 | 0.0002 | 1.10 |
| 25 | 1.86 | 0.0373 | 0.1169 | 0.2350 | 0.0003 | 1.36 |
| 26 | 1.88 | 0.0330 | 0.1029 | 0.2067 | 0.0003 | 1.54 |
| 27 | 1.91 | 0.0359 | 0.1117 | 0.2244 | 0.0003 | 1.42 |
| 28 | 1.95 | 0.0524 | 0.1667 | 0.3355 | 0.0004 | 0.953 |
| 29 | 2.03 | 0.0484 | 0.1470 | 0.2943 | 0.0007 | 1.08 |
| 30 | 2.07 | 0.0603 | 0.1829 | 0.3662 | 0.0004 | 0.869 |
| 31 | 2.10 | 0.0378 | 0.1191 | 0.2396 | 0.0003 | 1.33 |
| 32 | 2.10 | 0.0395 | 0.1244 | 0.2502 | 0.0006 | 1.27 |
| 33 | 2.16 | 0.0533 | 0.1626 | 0.3258 | 0.0006 | 0.976 |
| 34 | 2.18 | 0.0420 | 0.1347 | 0.2714 | 0.0003 | 1.18 |
| 35 | 2.27 | 0.0550 | 0.1676 | 0.3358 | 0.0009 | 0.945 |
| 36 | 2.27 | 0.1064 | 0.3426 | 0.6905 | 0.0004 | 0.464 |
| 37 | 2.31 | 0.0539 | 0.1625 | 0.3252 | 0.0009 | 0.974 |
| 38 | 2.33 | 0.0635 | 0.1999 | 0.4019 | 0.0007 | 0.793 |
| 39 | 2.35 | 0.0469 | 0.1462 | 0.2939 | 0.0005 | 1.08 |
| 40 | 2.39 | 0.0368 | 0.1160 | 0.2333 | 0.0005 | 1.37 |
| 41 | 2.45 | 0.0417 | 0.1267 | 0.2538 | 0.0008 | 1.25 |
| 42 | 2.57 | 0.0719 | 0.2252 | 0.4526 | 0.0007 | 0.704 |
| 43 | 2.57 | 0.0460 | 0.1399 | 0.2805 | 0.0011 | 1.13 |
| 44 | 2.58 | 0.0919 | 0.2718 | 0.5430 | 0.0010 | 0.583 |
| 45 | 2.63 | 0.0658 | 0.1977 | 0.3955 | 0.0011 | 0.801 |
| 46 | 2.72 | 0.0539 | 0.1634 | 0.3274 | 0.0005 | 0.971 |
| 47 | 2.83 | 0.0534 | 0.1617 | 0.3238 | 0.0017 | 0.974 |
| 48 | 2.89 | 0.0445 | 0.1357 | 0.2721 | 0.0006 | 1.17 |
| 49 | 2.95 | 0.1023 | 0.3007 | 0.6004 | 0.0014 | 0.527 |
| 50 | 2.98 | 0.0679 | 0.2002 | 0.3998 | 0.0007 | 0.792 |
| 51 | 2.99 | 0.0833 | 0.2600 | 0.5227 | 0.0011 | 0.609 |
| 52 | 3.11 | 0.0499 | 0.1530 | 0.3069 | 0.0012 | 1.03 |
| 53 | 3.17 | 0.0531 | 0.1768 | 0.3588 | 0.0012 | 0.894 |
| 54 | 3.20 | 0.0571 | 0.1796 | 0.3616 | 0.0041 | 0.867 |
| 55 | 3.24 | 0.0461 | 0.1401 | 0.2808 | 0.0013 | 1.13 |
| 56 | 3.41 | 0.0593 | 0.1935 | 0.3910 | 0.0010 | 0.818 |
| 57 | 3.42 | 0.0743 | 0.2336 | 0.4699 | 0.0009 | 0.679 |
| 58 | 3.52 | 0.0531 | 0.1653 | 0.3325 | 0.0023 | 0.949 |
| 59 | 3.74 | 0.0377 | 0.1214 | 0.2449 | 0.0004 | 1.31 |
| 60 | 3.81 | 0.0375 | 0.1190 | 0.2398 | 0.0043 | 1.29 |
| 61 | 4.28 | 0.0634 | 0.1885 | 0.3771 | 0.0080 | 0.810 |
| 62 | 4.30 | 0.0607 | 0.1855 | 0.3725 | 0.0047 | 0.837 |
| 63 | 4.39 | 0.0591 | 0.1744 | 0.3486 | 0.0014 | 0.905 |
| 64 | 4.52 | 0.2772 | 0.8169 | 1.6327 | 0.0042 | 0.194 |
| 65 | 4.59 | 0.0859 | 0.2518 | 0.5032 | 0.0032 | 0.624 |
| 66 | 4.61 | 0.1729 | 0.5238 | 1.0500 | 0.0032 | 0.302 |
| 67 | 5.60 | 0.2705 | 0.8336 | 1.6762 | 0.0069 | 0.189 |
| 68 | 5.95 | 0.1509 | 0.4569 | 0.9168 | 0.0078 | 0.342 |
| 69 | 6.15 | 0.0172 | 0.0542 | 0.1092 | 0.0013 | 2.87 |
| 70 | 6.21 | 0.0163 | 0.0524 | 0.1057 | 0.0754 | 1.25 |
| 71 | 6.22 | 0.0207 | 0.0634 | 0.1273 | 0.0563 | 1.33 |
| 72 | 6.30 | 0.0173 | 0.0525 | 0.1052 | 0.0000 | 3.03 |
| 73 | 6.99 | 0.1416 | 0.4267 | 0.8552 | 0.0013 | 0.372 |
| 74 | 7.17 | 0.1699 | 0.4912 | 0.9799 | 0.0479 | 0.295 |
| 75 | 7.48 | 0.0268 | 0.0716 | 0.1415 | 0.0136 | 1.87 |
| 76 | 7.48 | 0.0257 | 0.0705 | 0.1396 | 0.0155 | 1.85 |
| 77 | 7.50 | 0.0287 | 0.0784 | 0.1554 | 0.0382 | 1.36 |
| 78 | 7.55 | 0.0201 | 0.0551 | 0.1092 | 0.0087 | 2.49 |
| 79 | 7.67 | 0.1729 | 0.4739 | 0.9394 | 0.0145 | 0.326 |
| 80 | 7.84 | 0.1854 | 0.5260 | 1.0466 | 0.0675 | 0.268 |
| 81 | 8.33 | 0.1793 | 0.4802 | 0.9484 | 0.0049 | 0.328 |
| 82 | 8.49 | 0.1959 | 0.5070 | 0.9974 | 0.1033 | 0.261 |
| 83 | 8.57 | 0.2189 | 0.5427 | 1.0622 | 0.1009 | 0.247 |
| 84 | 8.78 | 0.1747 | 0.4568 | 0.8994 | 0.0874 | 0.292 |

Over the whole mesh at 300 K, with the branches numbered by frequency and the means weighted by heat capacity:

| Branch | Mean THz | Heat capacity (kJ/(m³ K)) | Mean speed (km/s) | Mean width (THz) | Particle conductivity (mW/(m K)) |
| --- | --- | --- | --- | --- | --- |
| 1 | 0.46 | 16.7 | 0.731 | 0.0361 | 20.6 |
| 2 | 0.53 | 16.7 | 0.703 | 0.0389 | 24.3 |
| 3 | 0.63 | 16.7 | 0.678 | 0.0376 | 23.1 |
| 4 | 0.71 | 16.8 | 0.538 | 0.0389 | 9.8 |
| 5 | 0.81 | 16.8 | 0.581 | 0.0437 | 11.0 |
| 6 | 0.87 | 16.8 | 0.399 | 0.0529 | 4.2 |
| 7 | 0.96 | 16.8 | 0.318 | 0.0578 | 2.3 |
| 8 | 0.99 | 16.8 | 0.269 | 0.0586 | 1.5 |
| 9 | 1.04 | 16.7 | 0.256 | 0.0658 | 1.2 |
| 10 | 1.08 | 16.7 | 0.275 | 0.0647 | 1.6 |
| 11 | 1.12 | 16.7 | 0.234 | 0.0653 | 1.0 |
| 12 | 1.15 | 16.7 | 0.285 | 0.0647 | 1.7 |
| 13 | 1.21 | 16.7 | 0.343 | 0.0681 | 1.9 |
| 14 | 1.26 | 16.7 | 0.398 | 0.0756 | 2.3 |
| 15 | 1.34 | 16.7 | 0.440 | 0.0919 | 2.4 |
| 16 | 1.39 | 16.7 | 0.442 | 0.0931 | 2.5 |
| 17 | 1.47 | 16.7 | 0.456 | 0.1036 | 2.4 |
| 18 | 1.52 | 16.7 | 0.409 | 0.1006 | 1.9 |
| 19 | 1.58 | 16.7 | 0.355 | 0.1015 | 1.4 |
| 20 | 1.63 | 16.7 | 0.328 | 0.1092 | 1.1 |
| 21 | 1.67 | 16.7 | 0.307 | 0.1147 | 0.9 |
| 22 | 1.72 | 16.7 | 0.346 | 0.1210 | 1.1 |
| 23 | 1.77 | 16.7 | 0.313 | 0.1142 | 1.0 |
| 24 | 1.81 | 16.7 | 0.335 | 0.1219 | 1.0 |
| 25 | 1.85 | 16.7 | 0.275 | 0.1205 | 0.7 |
| 26 | 1.89 | 16.7 | 0.286 | 0.1195 | 0.7 |
| 27 | 1.93 | 16.7 | 0.325 | 0.1290 | 0.9 |
| 28 | 1.97 | 16.6 | 0.327 | 0.1379 | 0.9 |
| 29 | 2.01 | 16.6 | 0.300 | 0.1335 | 0.8 |
| 30 | 2.04 | 16.6 | 0.330 | 0.1348 | 0.9 |
| 31 | 2.09 | 16.6 | 0.354 | 0.1407 | 1.0 |
| 32 | 2.12 | 16.6 | 0.375 | 0.1457 | 1.1 |
| 33 | 2.17 | 16.6 | 0.339 | 0.1458 | 0.9 |
| 34 | 2.21 | 16.6 | 0.321 | 0.1657 | 0.7 |
| 35 | 2.26 | 16.6 | 0.281 | 0.1675 | 0.5 |
| 36 | 2.29 | 16.6 | 0.256 | 0.1667 | 0.5 |
| 37 | 2.33 | 16.6 | 0.245 | 0.1706 | 0.4 |
| 38 | 2.37 | 16.6 | 0.303 | 0.1652 | 0.6 |
| 39 | 2.42 | 16.6 | 0.311 | 0.1701 | 0.6 |
| 40 | 2.46 | 16.6 | 0.288 | 0.1661 | 0.6 |
| 41 | 2.49 | 16.6 | 0.272 | 0.1513 | 0.5 |
| 42 | 2.52 | 16.6 | 0.282 | 0.1613 | 0.6 |
| 43 | 2.57 | 16.6 | 0.240 | 0.1810 | 0.3 |
| 44 | 2.61 | 16.5 | 0.291 | 0.1861 | 0.5 |
| 45 | 2.66 | 16.5 | 0.257 | 0.1842 | 0.4 |
| 46 | 2.71 | 16.5 | 0.293 | 0.1773 | 0.5 |
| 47 | 2.79 | 16.5 | 0.251 | 0.1862 | 0.4 |
| 48 | 2.81 | 16.5 | 0.228 | 0.1897 | 0.3 |
| 49 | 2.86 | 16.5 | 0.268 | 0.2009 | 0.4 |
| 50 | 2.90 | 16.5 | 0.238 | 0.2190 | 0.3 |
| 51 | 2.98 | 16.5 | 0.403 | 0.2041 | 1.0 |
| 52 | 3.05 | 16.5 | 0.481 | 0.1986 | 1.4 |
| 53 | 3.17 | 16.4 | 0.332 | 0.1861 | 0.8 |
| 54 | 3.22 | 16.4 | 0.241 | 0.1808 | 0.5 |
| 55 | 3.30 | 16.4 | 0.281 | 0.1757 | 0.5 |
| 56 | 3.37 | 16.4 | 0.310 | 0.1729 | 0.6 |
| 57 | 3.47 | 16.4 | 0.354 | 0.1618 | 0.9 |
| 58 | 3.52 | 16.4 | 0.212 | 0.1583 | 0.3 |
| 59 | 3.81 | 16.3 | 0.238 | 0.2023 | 0.4 |
| 60 | 3.86 | 16.3 | 0.232 | 0.2002 | 0.5 |
| 61 | 4.26 | 16.2 | 0.207 | 0.2380 | 0.2 |
| 62 | 4.30 | 16.1 | 0.190 | 0.2556 | 0.2 |
| 63 | 4.40 | 16.1 | 0.281 | 0.2376 | 0.3 |
| 64 | 4.51 | 16.1 | 0.258 | 0.3080 | 0.3 |
| 65 | 4.77 | 16.0 | 0.878 | 0.5563 | 1.5 |
| 66 | 4.94 | 15.9 | 1.424 | 0.6233 | 3.8 |
| 67 | 5.50 | 15.7 | 1.051 | 0.6828 | 1.9 |
| 68 | 5.94 | 15.6 | 0.968 | 0.4589 | 2.0 |
| 69 | 6.19 | 15.5 | 0.089 | 0.0935 | 0.1 |
| 70 | 6.21 | 15.5 | 0.062 | 0.1137 | 0.0 |
| 71 | 6.24 | 15.5 | 0.103 | 0.1174 | 0.1 |
| 72 | 6.26 | 15.5 | 0.109 | 0.0962 | 0.1 |
| 73 | 7.14 | 15.1 | 0.432 | 0.4664 | 0.4 |
| 74 | 7.29 | 15.0 | 0.443 | 0.4974 | 0.4 |
| 75 | 7.46 | 14.9 | 0.166 | 0.1410 | 0.2 |
| 76 | 7.49 | 14.9 | 0.095 | 0.1111 | 0.1 |
| 77 | 7.51 | 14.9 | 0.073 | 0.1010 | 0.1 |
| 78 | 7.54 | 14.9 | 0.167 | 0.1271 | 0.2 |
| 79 | 7.75 | 14.8 | 0.548 | 0.4608 | 0.7 |
| 80 | 7.87 | 14.7 | 0.390 | 0.5245 | 0.3 |
| 81 | 8.44 | 14.5 | 0.385 | 0.4896 | 0.3 |
| 82 | 8.53 | 14.4 | 0.340 | 0.5222 | 0.2 |
| 83 | 8.64 | 14.4 | 0.466 | 0.5906 | 0.4 |
| 84 | 8.80 | 14.3 | 0.447 | 0.5855 | 0.3 |

The heat capacity comes to 1.36 MJ/(m³ K), and the last column to 0.159 W/(m K). The mean mode moves at 0.36 km/s and has a width of 0.19 THz, against a mean spacing between branches of 8.95/84 = 0.11 THz. Weighted by the particle conductivity, the median speed is 0.82 km/s, the median lifetime 3.8 ps and the median mean free path 2.6 nm.

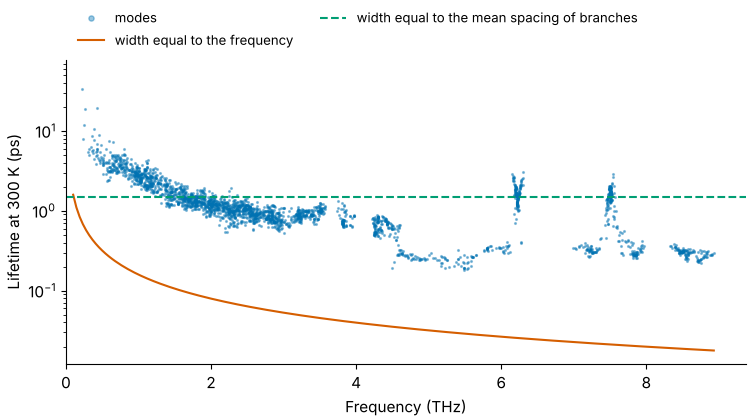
The lifetimes at 300 K of 2,500 modes of S8, picked at random from the mesh's distinct wave vectors. Modes below the dashed line overlap their neighbours, as do some above it where branches crowd. Below the solid line a mode would hardly oscillate, and none of those drawn lies there.

#### The conductivity

Conductivities are in W/(m K). x, y and z are the Cartesian axes in which the conventional cell's unit vectors are a = (1.000, 0.000, 0.000), b = (0.000, 1.000, 0.000), c = (−0.245, 0.000, 0.969).

| T (K) | xx | yy | zz | yz | xz | xy | Mean as particles | Mean between branches | Mean in total | Width ÷ frequency, capped at 100%, mean by heat capacity |
| --- | --- | --- | --- | --- | --- | --- | --- | --- | --- | --- |
| 50 | 0.966 | 1.064 | 1.156 | 0.000 | 0.071 | 0.000 | 0.980 | 0.082 | 1.062 | 1.0% |
| 100 | 0.596 | 0.604 | 0.624 | 0.000 | 0.031 | 0.000 | 0.472 | 0.136 | 0.608 | 2.0% |
| 150 | 0.481 | 0.470 | 0.477 | 0.000 | 0.022 | 0.000 | 0.316 | 0.160 | 0.476 | 3.0% |
| 200 | 0.421 | 0.406 | 0.408 | 0.000 | 0.019 | 0.000 | 0.238 | 0.174 | 0.412 | 4.1% |
| 300 | 0.359 | 0.343 | 0.343 | 0.000 | 0.016 | 0.000 | 0.159 | 0.189 | 0.348 | 6.1% |
| 400 | 0.327 | 0.313 | 0.312 | 0.000 | 0.016 | 0.000 | 0.120 | 0.197 | 0.317 | 8.1% |
| 500 | 0.308 | 0.294 | 0.295 | 0.000 | 0.017 | 0.000 | 0.096 | 0.203 | 0.299 | 10.1% |
| 600 | 0.296 | 0.281 | 0.284 | 0.000 | 0.019 | 0.000 | 0.080 | 0.207 | 0.287 | 12.1% |
| 750 | 0.283 | 0.267 | 0.273 | 0.000 | 0.021 | 0.000 | 0.064 | 0.210 | 0.274 | 15.1% |
| 900 | 0.275 | 0.256 | 0.266 | 0.000 | 0.024 | 0.000 | 0.053 | 0.212 | 0.266 | 18.2% |

At 300 K the principal values are 0.332, 0.343 and 0.369, and the terms between branches give 54% of the mean. From 300 to 600 K the mean goes as T to the power −0.28, where particles with a classical heat capacity would give −1. The value at 50 K hangs on few modes, and is the least sure.

With the heat capacity C, the mean conductivity gives the diffusivity κ/C, which sets how fast a change of temperature spreads, and the effusivity √(κC), which sets how much heat a surface takes up.

| T (K) | κ (W/(m K)) | C (MJ/(m³ K)) | Diffusivity (mm²/s) | Effusivity (W √s/(m² K)) |
| --- | --- | --- | --- | --- |
| 100 | 0.608 | 1.11 | 0.548 | 820 |
| 300 | 0.348 | 1.36 | 0.256 | 690 |
| 600 | 0.287 | 1.40 | 0.205 | 630 |

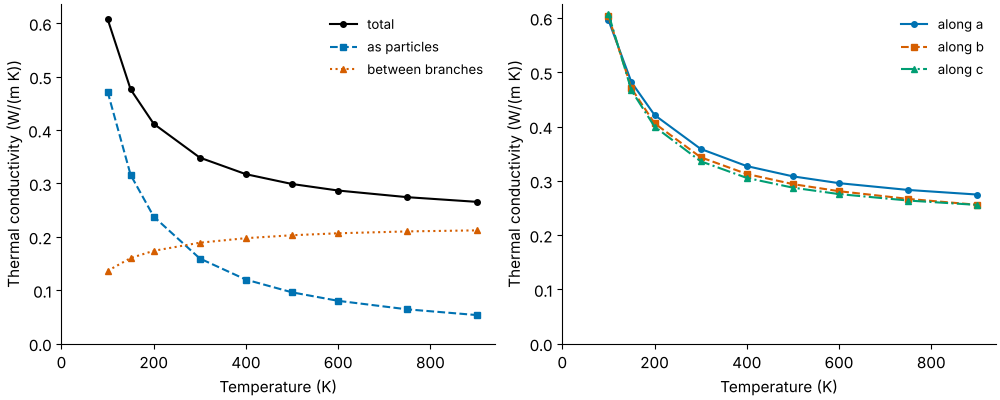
The lattice's thermal conductivity of S8, from the first run (on a mesh, with Lorentzian lines), as the mean over directions with its two parts (left), and in total along the conventional cell's axes (right).

#### Which phonons carry it

| Frequency (THz) | Particle conductivity at 300 K (mW/(m K)) |
| --- | --- |
| 0.00 to 0.45 | 40.2 |
| 0.45 to 0.89 | 52.0 |
| 0.89 to 1.34 | 15.6 |
| 1.34 to 1.79 | 13.7 |
| 1.79 to 2.23 | 9.4 |
| 2.23 to 2.68 | 5.8 |
| 2.68 to 3.13 | 4.0 |
| 3.13 to 3.57 | 3.7 |
| 3.57 to 4.02 | 0.9 |
| 4.02 to 4.47 | 0.7 |
| 4.47 to 4.91 | 3.2 |
| 4.91 to 5.36 | 2.5 |
| 5.36 to 5.81 | 2.3 |
| 5.81 to 6.25 | 1.8 |
| 6.25 to 6.70 | 0.1 |
| 6.70 to 7.15 | 0.2 |
| 7.15 to 7.59 | 1.2 |
| 7.59 to 8.04 | 1.0 |
| 8.04 to 8.49 | 0.3 |
| 8.49 to 8.94 | 0.9 |

| Mean free path up to (nm) | Share of the particle conductivity |
| --- | --- |
| 0.12 | 0.5% |
| 0.24 | 4.3% |
| 0.48 | 15.3% |
| 0.96 | 31.0% |
| 1.9 | 44.0% |
| 3.9 | 59.4% |
| 7.7 | 76.6% |
| 15 | 85.6% |
| 31 | 91.3% |

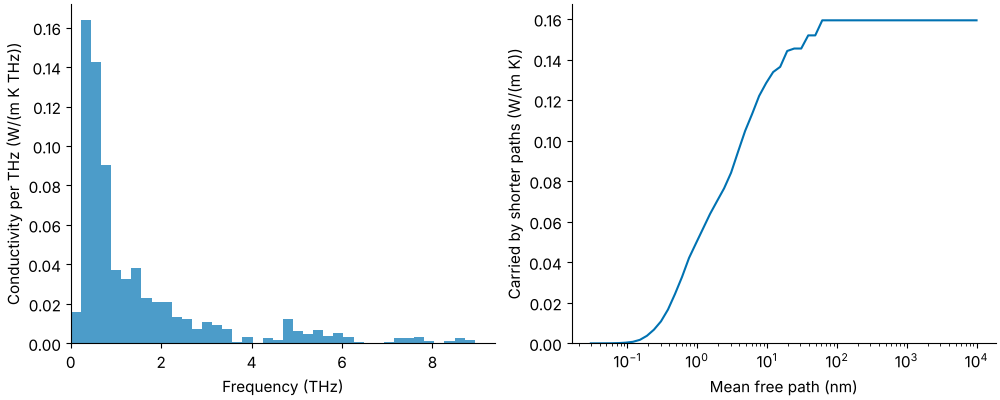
Which phonons of S8 carry the particle part of the conductivity at 300 K, by frequency (left) and accumulated over mean free path (right). Half of it comes from under 0.8 THz, and half from paths shorter than 2.6 nm.

Walls a distance L apart add a rate of about v/L to each mode. This is the mean conductivity with them, taking the terms between branches as unchanged, beside that of an isotopically pure crystal.

| T (K) | Large crystal | L = 10 nm | L = 30 nm | L = 100 nm | L = 1,000 nm | No isotopes |
| --- | --- | --- | --- | --- | --- | --- |
| 100 | 0.608 | 0.379 | 0.464 | 0.535 | 0.596 | 0.612 |
| 300 | 0.348 | 0.304 | 0.325 | 0.339 | 0.347 | 0.349 |
| 600 | 0.287 | 0.272 | 0.280 | 0.284 | 0.286 | 0.287 |

#### Convergence

At 300 K, as means over directions in W/(m K):

| Run | Wave vectors | Range of the constants (Å) | As particles | Between branches | Total |
| --- | --- | --- | --- | --- | --- |
| Main | 240 | 6.51 | 0.159 | 0.189 | 0.348 |
| Coarser mesh | 72 | 6.51 | 0.143 | 0.193 | 0.335 |
| Coarser mesh and shorter range | 72 | 5.34 | 0.140 | 0.193 | 0.332 |

The runs' differences give an error bar on the mean at 300 K. Where the finer mesh gives more, what a mesh misses is taken to go as its spacing.

| Source | Arithmetic | Change (W/(m K)) |
| --- | --- | --- |
| Mesh, carried on to an endless one | (0.348 − 0.335)/(∛(240/72) − 1) | 0.026 |
| Range of the constants | 0.332 − 0.335 | −0.003 |

The root of the sum of their squares is 0.026 W/(m K).

A finite mesh misses the longest sound waves, and relaxation times treat collisions that keep the crystal momentum as if they resisted the flow. Both tend to make the value too low, and leaving out four-phonon scattering and defects makes it too high.

### The polymorph's values

At 300 K the mean is 0.35 ± 0.03 W/(m K). That bar is the mean's alone, and covers the mesh and the range of the third-order constants, but those constants weren't tested against DFT for S8. It doesn't cover the harmonic supercell's size, four-phonon scattering, the shift of frequencies with temperature or defects, which may matter more.

At 300 K S8 conducts 0.359, 0.343 and 0.336 W/(m K) along its conventional axes a, b and c. Half of its particle part comes from mean free paths under 2.6 nm, and grains of 30 nm would bring the mean down to 0.325 W/(m K).

A screw axis or glide plane pairs bands on the zone's faces. Where the mesh has points there, their heat can be counted as coherence, so that share may be too high and the particle part too low. The total is hardly affected, but the figures for grains and free paths rest on the particle part. In S8 44% of the rms force at 600 K isn't harmonic, so its values at that temperature and above are rough. No separate long-range electric term is added to the phonons, so the splitting of longitudinal from transverse optical modes is missing at Γ and rough near it. The values are for a perfect crystal, and assume that the phase survives at each temperature.

The mesh misses the longest sound waves, which its part of the bar doesn't cover. In other structures that left the conductivity too low as a rule, most of all when cold. The Lorentzian lines also overstate the terms between branches, by up to 2% of the mean at 300 K in a rough test with damped oscillators, and by more when hot.

Further known sources of error: the mesh of k-points or wave vectors.

## Inelastic neutron scattering of polymorph S8

The phonons here are calculated in the learned interatomic potential that was used for the structure search.

A neutron that creates a phonon loses that phonon's energy, so the scattering at each momentum transfer Q maps the spectrum. For one mode of angular frequency ω and eigenvector e, the strength is |Σ b·exp(−Q·U·Q/2)·(Q·e)/√m|²·(n + 1)·ħ/(2ω). Σ runs over the primitive cell's N atoms, b is the natural element's coherent scattering length in pymatgen's table, U the atom's mean square displacement, m its mass and n the mode's occupation. The dynamical matrix is taken at Q with the atoms' positions in its phases, so e already holds the phase factor through which the atoms interfere. S(Q, E) is the sum of the strengths in an energy bin, averaged over the directions of Q, and divided by N and by the bin's width. Modes under 0.1 THz are left out.

### Polymorph S8

The phonons are the learned potential's, from a supercell of 196 atoms. In each of 40 shells of Q, 0.25 1/Å thick, 100 vectors were drawn at random. The table gives S(Q, E) in thousandths of fm² per meV and atom, averaged over ranges of Q in 1/Å. Empty rows are skipped. Below the optical modes the scattering comes from few of the vectors, and is the least sure. Warming fills the low modes, but its thermal factor also weakens every one-phonon line, so the warm spectrum can lie under the cold one at high energies.

| Energy (meV) | 20 K, Q 0 to 2 | 20 K, Q 2 to 4 | 20 K, Q 4 to 6 | 20 K, Q 6 to 8 | 20 K, Q 8 to 10 | 300 K, Q 2 to 10 |
| --- | --- | --- | --- | --- | --- | --- |
| 0.0 to 1.0 | 4.1 | 27.1 | 102.5 | 79.6 | 189.2 | 382.4 |
| 1.0 to 1.9 | 9.9 | 110.0 | 263.7 | 393.3 | 743.0 | 893.9 |
| 1.9 to 2.9 | 15.2 | 132.6 | 323.9 | 559.4 | 797.6 | 883.9 |
| 2.9 to 3.9 | 10.6 | 126.4 | 277.3 | 487.2 | 718.4 | 724.5 |
| 3.9 to 4.8 | 15.1 | 155.5 | 377.2 | 657.8 | 986.7 | 847.7 |
| 4.8 to 5.8 | 10.1 | 91.9 | 216.1 | 372.0 | 563.4 | 440.4 |
| 5.8 to 6.7 | 9.7 | 81.9 | 217.1 | 359.8 | 512.5 | 369.5 |
| 6.7 to 7.7 | 11.1 | 98.9 | 242.6 | 439.7 | 647.3 | 409.5 |
| 7.7 to 8.7 | 12.7 | 97.6 | 248.3 | 446.4 | 630.5 | 363.7 |
| 8.7 to 9.6 | 10.8 | 83.8 | 217.4 | 376.5 | 537.2 | 290.7 |
| 9.6 to 10.6 | 11.5 | 83.2 | 212.3 | 392.3 | 520.8 | 279.1 |
| 10.6 to 11.6 | 7.9 | 57.5 | 143.5 | 259.8 | 365.7 | 180.2 |
| 11.6 to 12.5 | 7.6 | 51.2 | 130.0 | 222.8 | 347.3 | 160.9 |
| 12.5 to 13.5 | 3.6 | 30.2 | 80.2 | 133.7 | 201.2 | 102.4 |
| 13.5 to 14.4 | 2.9 | 29.0 | 75.7 | 129.1 | 193.4 | 97.3 |
| 14.4 to 15.4 | 1.1 | 10.7 | 26.2 | 52.0 | 73.2 | 35.9 |
| 15.4 to 16.4 | 2.0 | 18.7 | 43.0 | 82.8 | 125.8 | 57.3 |
| 16.4 to 17.3 | 0.0 | 0.2 | 1.4 | 1.5 | 3.8 | 1.4 |
| 17.3 to 18.3 | 3.6 | 22.0 | 56.0 | 103.8 | 152.5 | 65.2 |
| 18.3 to 19.3 | 2.7 | 13.7 | 38.5 | 70.9 | 98.2 | 42.7 |
| 19.3 to 20.2 | 1.6 | 5.8 | 17.9 | 33.3 | 44.2 | 18.3 |
| 20.2 to 21.2 | 1.4 | 5.2 | 12.0 | 19.8 | 29.2 | 11.9 |
| 21.2 to 22.1 | 0.8 | 4.7 | 12.4 | 19.8 | 28.9 | 11.5 |
| 22.1 to 23.1 | 1.5 | 7.8 | 21.6 | 33.9 | 50.4 | 19.1 |
| 23.1 to 24.1 | 0.8 | 4.1 | 8.3 | 15.5 | 23.4 | 8.4 |
| 24.1 to 25.0 | 0.9 | 5.1 | 12.5 | 20.3 | 33.0 | 11.1 |
| 25.0 to 26.0 | 3.5 | 24.6 | 57.3 | 109.9 | 168.0 | 40.4 |
| 26.0 to 27.0 | 0.1 | 1.2 | 0.9 | 2.3 | 3.6 | 1.0 |
| 28.9 to 29.8 | 1.7 | 7.4 | 19.6 | 38.2 | 53.3 | 17.9 |
| 29.8 to 30.8 | 2.1 | 9.5 | 25.7 | 43.8 | 66.2 | 20.5 |
| 30.8 to 31.8 | 3.6 | 14.0 | 43.3 | 73.2 | 112.4 | 26.1 |
| 31.8 to 32.7 | 1.9 | 10.1 | 29.6 | 46.7 | 67.0 | 22.3 |
| 32.7 to 33.7 | 0.3 | 1.7 | 3.6 | 9.5 | 12.3 | 3.7 |
| 33.7 to 34.7 | 0.1 | 1.2 | 2.5 | 5.2 | 6.8 | 2.2 |
| 34.7 to 35.6 | 3.0 | 15.6 | 40.0 | 71.1 | 107.5 | 32.4 |
| 35.6 to 36.6 | 1.9 | 8.3 | 24.4 | 48.5 | 63.9 | 19.8 |
| 36.6 to 37.5 | 0.3 | 1.7 | 4.1 | 8.6 | 13.3 | 3.6 |

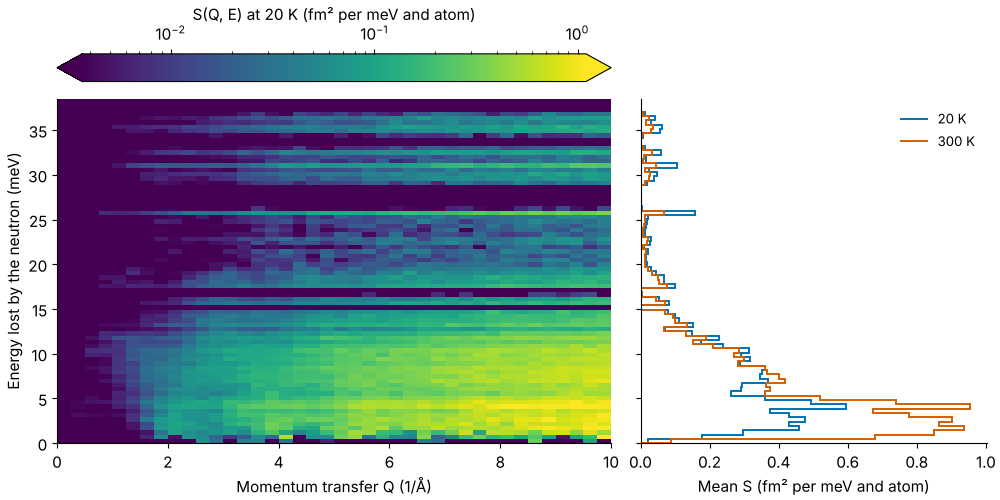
The coherent one-phonon scattering by a powder of S8 at 20 K (left, on a logarithmic scale), and its mean over Q from 2 to 10 1/Å at two temperatures (right). The speckle comes from sampling 100 vectors in each shell of Q.

These are the peaks of the mean spectrum at 20 K. A peak is a bin, 0.48 meV wide, that stands over three combined standard errors above the dip between it and any higher one. The search starts after the first bin that lies wholly above 0.1 THz, and at most the ten highest are listed.

| Energy (meV) | THz | S (fm² per meV and atom) | Standard error of S over ten batches of directions |
| --- | --- | --- | --- |
| 2.6 | 0.64 | 0.4757 | ±0.0159 |
| 4.1 | 0.99 | 0.5951 | ±0.0101 |
| 7.0 | 1.69 | 0.3682 | ±0.0083 |
| 9.4 | 2.27 | 0.3181 | ±0.0057 |
| 10.3 | 2.50 | 0.3142 | ±0.0052 |
| 11.8 | 2.85 | 0.2262 | ±0.0057 |
| 13.2 | 3.20 | 0.1511 | ±0.0023 |
| 17.6 | 4.25 | 0.0991 | ±0.0022 |
| 25.7 | 6.23 | 0.1579 | ±0.0051 |
| 31.0 | 7.51 | 0.1059 | ±0.0035 |

### Limits

As a test, six supercells were drawn from the harmonic phonons' own distribution of displacements, with zero-point motion. This is the rms force that the harmonic constants miss in them, as a share of the whole, at the first of 100, 300 and 600 K where it passes 40%. A large share need not shift an element's mean frequency much.

| T (K) | All atoms of S8 | Mg | Br | Rb | Au |
| --- | --- | --- | --- | --- | --- |
| 600 | 44% | 42% | 44% | 57% | 37% |

The bars cover the sampling alone. Incoherent scattering, absorption, scattering by several phonons and the modes' widths are left out, as is which Q and E an instrument can reach. In S8 44% of the rms force at 600 K isn't harmonic, so its values at that temperature and above are rough. No separate long-range electric term is added to the phonons, so the splitting of longitudinal from transverse optical modes is missing at Γ and rough near it.

## Powder patterns and thermal motion of polymorph S8

DFT here is VASP in r²SCAN+rVV10.

The phonons here are calculated in the learned interatomic potential that was used for the structure search.

A powder pattern is how a laboratory would recognise the phase. The lines' places follow from the cell by Bragg's law, λ = 2d sin θ, and their strengths from the structure factor F = Σ f·exp(−2π² g·U·g)·exp(2πi g·r), summed over the atoms. Here g is the reciprocal vector of length 1/d, r an atom's place, U its tensor of mean square displacements, and f its scattering strength. For X-rays f starts at the atomic number and falls with sin θ/λ, and for neutrons it's a fixed length, which doesn't grow with the atomic number. Both come from standard tables for neutral, natural atoms. The wavelength is set to λ = 1.5406 Å (copper Kα₁) throughout.

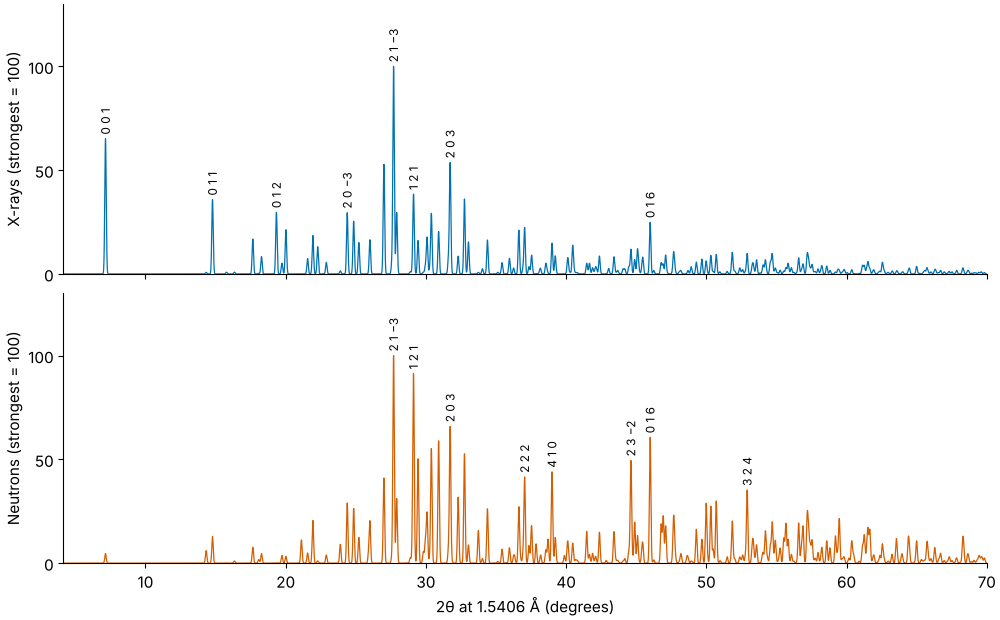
The calculated powder pattern of S8, for X-rays (top) and neutrons (bottom). Lines are given a full width of 0.12°, and some strong peaks are labelled, in the conventional cell of S8, by the reflection that adds the most at their top.

### Polymorph S8

DFT's static cell, in P2_1, has a = 9.986, b = 6.778 and c = 12.657 Å, with α = 90.0°, β = 104.2° and γ = 90.0°. The thermal strain comes from the learned potential's phonons in twelve strained cells. To first order it is the elastic compliance times Σ E·γ/V, where E is a mode's energy with its zero-point part, γ its Grüneisen tensor and V the volume. At 300 K that gives 1.59%, 1.01% and 0.97% along a, b and c. The cell then has a = 10.145, b = 6.847 and c = 12.780 Å, with α = 90.0°, β = 104.8° and γ = 90.0°, which is 3.3% larger in volume. The fractional coordinates are left as DFT's.

#### Thermal motion

An atom of mass m has U = Σ E·e·e*/(m·ω²), averaged over the mesh's wave vectors and summed over the branches, where E is a mode's energy with its zero-point part and e the atom's part of its eigenvector. These come from the learned potential's harmonic phonons, on a mesh of 12×8×6. A finite mesh misses a little of the longest waves' motion. At 300 K the distinct sites have the following, in Å², with B = 8π²U for the mean.

| Element and Wyckoff letter | x | y | z | Least U | Middle | Greatest | Mean U | B |
| --- | --- | --- | --- | --- | --- | --- | --- | --- |
| Mg a | 0.6961 | 0.3162 | 0.5489 | 0.0177 | 0.0215 | 0.0280 | 0.0224 | 1.77 |
| Mg a | 0.8038 | 0.8337 | 0.4510 | 0.0177 | 0.0215 | 0.0280 | 0.0224 | 1.77 |
| Br a | 0.6781 | 0.4420 | 0.7426 | 0.0197 | 0.0263 | 0.0424 | 0.0295 | 2.33 |
| Br a | 0.8220 | 0.7085 | 0.2571 | 0.0197 | 0.0263 | 0.0424 | 0.0295 | 2.33 |
| Br a | 0.6053 | 0.3050 | 0.0154 | 0.0241 | 0.0402 | 0.0903 | 0.0515 | 4.07 |
| Br a | 0.1050 | 0.3482 | 0.0158 | 0.0240 | 0.0402 | 0.0903 | 0.0515 | 4.07 |
| Br a | 0.4316 | 0.1414 | 0.5470 | 0.0152 | 0.0186 | 0.0304 | 0.0214 | 1.69 |
| Br a | 0.0685 | 0.0085 | 0.4532 | 0.0152 | 0.0186 | 0.0304 | 0.0214 | 1.69 |
| Br a | 0.6802 | 0.1545 | 0.3599 | 0.0169 | 0.0203 | 0.0268 | 0.0213 | 1.69 |
| Br a | 0.8197 | 0.9955 | 0.6400 | 0.0169 | 0.0203 | 0.0268 | 0.0213 | 1.68 |
| Rb a | 0.5915 | 0.9251 | 0.8040 | 0.0276 | 0.0310 | 0.0418 | 0.0335 | 2.64 |
| Rb a | 0.9083 | 0.2254 | 0.1962 | 0.0276 | 0.0310 | 0.0418 | 0.0335 | 2.64 |
| Au a | 0.1118 | 0.8728 | 0.1194 | 0.0224 | 0.0278 | 0.0456 | 0.0319 | 2.52 |
| Au a | 0.3883 | 0.2789 | 0.8805 | 0.0224 | 0.0278 | 0.0456 | 0.0319 | 2.52 |

| T (K) | Mean U of Mg | Mean U of Br | Mean U of Rb | Mean U of Au |
| --- | --- | --- | --- | --- |
| 0 | 0.0043 | 0.0030 | 0.0034 | 0.0021 |
| 100 | 0.0087 | 0.0107 | 0.0116 | 0.0108 |
| 200 | 0.0154 | 0.0208 | 0.0224 | 0.0213 |
| 300 | 0.0224 | 0.0309 | 0.0335 | 0.0319 |
| 400 | 0.0296 | 0.0411 | 0.0445 | 0.0425 |
| 600 | 0.0440 | 0.0616 | 0.0667 | 0.0637 |
| 900 | 0.0658 | 0.0923 | 0.1000 | 0.0956 |

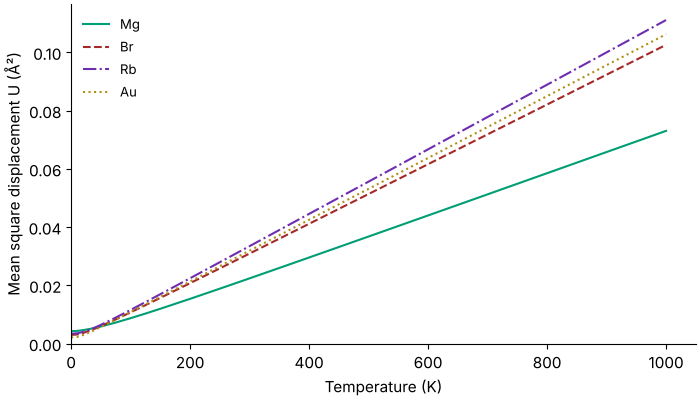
The harmonic mean square displacement along one direction in S8, averaged over directions and over each element's atoms. What remains at 0 K is zero-point motion.

#### The strongest X-ray line, worked through

For 2 1 −3, d = 3.2186 Å, so 2θ = 27.69° and sin θ/λ = 0.1553 per Å. Each element's sum is over its atoms in the calculated cell of 28, and holds their phases and thermal factors.

| Element | f (electrons) | Sum, real part | Imaginary part |
| --- | --- | --- | --- |
| Mg | 9.40 | −3.405 | −1.733 |
| Br | 29.84 | 7.446 | 3.835 |
| Rb | 31.42 | 2.688 | 1.376 |
| Au | 70.95 | 2.391 | 1.233 |

Adding f times each sum gives |F| = 499.8 electrons. The line's strength is |F|² times the number of equivalent reflections, 4, times the Lorentz and polarisation factor (1 + cos²2θ)/(sin²θ·cos θ) = 32.1. Neutrons have the same form without the factor 1 + cos²2θ.

#### Lines

From 2θ = 3.1° to 70°, 232 distinct reflections reach 1% of the strongest for X-rays or for neutrons. These are the 150 strongest. Reflections that overlap are listed apart.

| h k l | d (Å) | 2θ (°) | Equivalents | X-ray F (electrons) | X-ray strength (strongest = 100) | Neutron F (fm) | Neutron strength (strongest = 100) |
| --- | --- | --- | --- | --- | --- | --- | --- |
| 0 0 1 | 12.3541 | 7.15 | 2 | 143.1 | 65.3 | 6.3 | 4.6 |
| 0 0 2 | 6.1771 | 14.33 | 2 | 31.3 | 0.8 | 14.4 | 6.1 |
| 0 1 1 | 5.9886 | 14.78 | 4 | 156.2 | 35.9 | 15.3 | 12.9 |
| 2 0 −1 | 5.0193 | 17.66 | 2 | 181.5 | 16.9 | 19.8 | 7.7 |
| 1 1 1 | 4.8501 | 18.28 | 4 | 93.8 | 8.4 | 11.2 | 4.6 |
| 0 1 2 | 4.5864 | 19.34 | 4 | 187.4 | 29.8 | 2.2 | 0.2 |
| 1 1 −2 | 4.4954 | 19.73 | 4 | 80.0 | 5.2 | 10.9 | 3.8 |
| 2 0 −2 | 4.4327 | 20.01 | 2 | 232.5 | 21.4 | 14.7 | 3.3 |
| 2 0 1 | 4.2032 | 21.12 | 2 | 3.3 | 0.0 | 28.5 | 11.2 |
| 0 0 3 | 4.1180 | 21.56 | 2 | 148.4 | 7.5 | 19.3 | 4.9 |
| 2 1 −1 | 4.0481 | 21.94 | 4 | 168.5 | 18.5 | 28.4 | 20.6 |
| 2 1 0 | 3.9864 | 22.28 | 4 | 144.3 | 13.2 | 6.6 | 1.1 |
| 1 1 2 | 3.8809 | 22.90 | 4 | 96.8 | 5.6 | 12.9 | 3.9 |
| 2 1 −2 | 3.7210 | 23.90 | 4 | 52.7 | 1.5 | 20.5 | 9.1 |
| 2 0 −3 | 3.6467 | 24.39 | 2 | 336.1 | 29.6 | 52.8 | 29.0 |
| 2 1 1 | 3.5821 | 24.84 | 4 | 92.9 | 4.3 | 0.6 | 0.0 |
| 1 1 −3 | 3.5802 | 24.85 | 4 | 205.5 | 21.3 | 36.3 | 26.4 |
| 0 1 3 | 3.5289 | 25.22 | 4 | 176.4 | 15.2 | 25.2 | 12.4 |
| 2 0 2 | 3.4358 | 25.91 | 2 | 10.7 | 0.0 | 21.6 | 4.3 |
| 0 2 0 | 3.4234 | 26.01 | 2 | 268.9 | 16.5 | 46.3 | 19.7 |
| 0 2 1 | 3.2991 | 27.01 | 4 | 354.0 | 52.9 | 49.0 | 41.1 |
| 1 2 0 | 3.2321 | 27.58 | 4 | 111.7 | 5.0 | 12.7 | 2.7 |
| 2 1 −3 | 3.2186 | 27.69 | 4 | 499.8 | 100.0 | 78.3 | 100.0 |
| 1 2 −1 | 3.1936 | 27.92 | 4 | 274.4 | 29.6 | 44.0 | 31.1 |
| 2 1 2 | 3.0708 | 29.06 | 4 | 85.7 | 2.7 | 27.6 | 11.3 |
| 1 2 1 | 3.0642 | 29.12 | 4 | 322.4 | 37.4 | 76.2 | 86.1 |
| 3 1 −1 | 3.0318 | 29.44 | 4 | 214.7 | 16.2 | 58.9 | 50.4 |
| 0 2 2 | 2.9943 | 29.81 | 4 | 48.7 | 0.8 | 19.7 | 5.5 |
| 2 0 −4 | 2.9800 | 29.96 | 2 | 146.6 | 3.6 | 38.7 | 10.5 |
| 1 2 −2 | 2.9686 | 30.08 | 4 | 228.9 | 17.6 | 41.5 | 24.0 |
| 3 1 −2 | 2.9391 | 30.39 | 4 | 297.6 | 29.1 | 63.5 | 55.1 |
| 1 1 −4 | 2.8909 | 30.91 | 4 | 254.5 | 20.5 | 66.7 | 59.0 |
| 2 2 −1 | 2.8282 | 31.61 | 4 | 155.1 | 7.3 | 22.3 | 6.3 |
| 2 0 3 | 2.8180 | 31.73 | 2 | 597.0 | 53.3 | 100.2 | 63.3 |
| 1 2 2 | 2.7694 | 32.30 | 4 | 172.6 | 8.6 | 51.1 | 31.9 |
| 2 1 −4 | 2.7324 | 32.75 | 4 | 359.8 | 36.2 | 66.6 | 52.8 |
| 2 2 −2 | 2.7094 | 33.03 | 4 | 237.6 | 15.5 | 27.4 | 8.8 |
| 2 2 1 | 2.6544 | 33.74 | 4 | 47.8 | 0.6 | 37.2 | 15.5 |
| 2 1 3 | 2.6059 | 34.39 | 4 | 255.5 | 16.4 | 49.2 | 26.2 |
| 4 0 −1 | 2.5316 | 35.43 | 2 | 215.7 | 5.5 | 36.2 | 6.7 |
| 2 2 −3 | 2.4959 | 35.95 | 4 | 182.2 | 7.6 | 27.3 | 7.4 |
| 2 0 −5 | 2.4760 | 36.25 | 2 | 159.9 | 2.9 | 24.3 | 2.9 |
| 4 0 0 | 2.4516 | 36.63 | 2 | 438.3 | 21.0 | 74.8 | 27.1 |
| 3 1 −4 | 2.4323 | 36.93 | 4 | 110.4 | 2.6 | 20.8 | 4.1 |
| 2 2 2 | 2.4251 | 37.04 | 4 | 322.8 | 22.3 | 66.0 | 41.3 |
| 3 2 −1 | 2.4057 | 37.35 | 4 | 129.9 | 3.5 | 30.1 | 8.5 |
| 1 1 −5 | 2.3946 | 37.53 | 4 | 168.9 | 5.9 | 40.8 | 15.4 |
| 4 0 −3 | 2.3931 | 37.55 | 2 | 182.1 | 3.4 | 25.8 | 3.1 |
| 4 1 −1 | 2.3745 | 37.86 | 4 | 26.3 | 0.1 | 32.0 | 9.3 |
| 2 0 4 | 2.3554 | 38.18 | 2 | 118.2 | 1.4 | 29.4 | 3.9 |
| 1 2 −4 | 2.3335 | 38.55 | 4 | 157.4 | 4.8 | 26.6 | 6.2 |
| 0 1 5 | 2.3241 | 38.71 | 4 | 24.2 | 0.1 | 35.8 | 11.2 |
| 4 1 0 | 2.3081 | 38.99 | 4 | 279.6 | 14.9 | 71.5 | 44.1 |
| 4 0 1 | 2.2951 | 39.22 | 2 | 293.9 | 8.1 | 50.6 | 10.9 |
| 4 1 −3 | 2.2590 | 39.87 | 4 | 13.5 | 0.0 | 21.1 | 3.7 |
| 2 2 −4 | 2.2477 | 40.08 | 4 | 56.9 | 0.6 | 19.4 | 3.1 |
| 3 2 1 | 2.2465 | 40.11 | 4 | 172.1 | 5.3 | 25.3 | 5.3 |
| 0 3 1 | 2.2443 | 40.15 | 4 | 122.8 | 2.7 | 21.2 | 3.7 |
| 2 1 4 | 2.2273 | 40.47 | 4 | 275.6 | 13.3 | 34.4 | 9.5 |
| 4 1 1 | 2.1761 | 41.46 | 4 | 162.9 | 4.4 | 39.8 | 12.3 |
| 2 2 3 | 2.1757 | 41.47 | 4 | 59.4 | 0.6 | 19.4 | 2.9 |
| 1 3 1 | 2.1659 | 41.67 | 4 | 176.8 | 5.1 | 23.4 | 4.2 |
| 3 1 −5 | 2.1551 | 41.88 | 4 | 135.2 | 3.0 | 24.9 | 4.7 |
| 1 2 4 | 2.1444 | 42.10 | 4 | 133.3 | 2.9 | 20.4 | 3.1 |
| 1 3 −2 | 2.1314 | 42.37 | 4 | 233.6 | 8.6 | 44.7 | 14.9 |
| 3 2 2 | 2.0829 | 43.41 | 4 | 234.4 | 8.2 | 45.9 | 15.1 |
| 4 2 −1 | 2.0355 | 44.47 | 4 | 157.6 | 3.5 | 28.8 | 5.7 |
| 2 3 −2 | 2.0291 | 44.62 | 4 | 289.9 | 11.9 | 84.9 | 49.0 |
| 4 0 −5 | 2.0177 | 44.89 | 2 | 315.9 | 6.9 | 76.7 | 19.8 |
| 2 0 5 | 2.0094 | 45.08 | 2 | 181.4 | 2.3 | 41.4 | 5.7 |
| 4 1 2 | 2.0091 | 45.09 | 4 | 258.3 | 9.2 | 32.4 | 7.0 |
| 0 3 3 | 1.9962 | 45.40 | 4 | 120.6 | 2.0 | 26.4 | 4.6 |
| 4 2 0 | 1.9932 | 45.47 | 4 | 233.2 | 7.4 | 35.1 | 8.1 |
| 0 1 6 | 1.9718 | 45.99 | 4 | 435.6 | 25.0 | 97.0 | 60.7 |
| 2 2 4 | 1.9405 | 46.78 | 4 | 188.6 | 4.5 | 52.3 | 17.1 |
| 2 3 −3 | 1.9346 | 46.93 | 4 | 109.1 | 1.5 | 55.5 | 19.2 |
| 2 1 5 | 1.9281 | 47.10 | 4 | 270.7 | 9.1 | 53.8 | 17.9 |
| 4 2 1 | 1.9063 | 47.67 | 4 | 273.6 | 9.1 | 55.8 | 18.9 |
| 3 2 3 | 1.9037 | 47.74 | 4 | 142.9 | 2.5 | 32.7 | 6.5 |
| 1 2 5 | 1.8876 | 48.17 | 4 | 115.3 | 1.6 | 25.1 | 3.8 |
| 3 3 0 | 1.8713 | 48.62 | 4 | 12.2 | 0.0 | 21.9 | 2.8 |
| 4 2 −4 | 1.8605 | 48.92 | 4 | 173.6 | 3.5 | 13.4 | 1.0 |
| 1 1 6 | 1.8475 | 49.28 | 4 | 225.4 | 5.7 | 53.4 | 16.4 |
| 4 1 3 | 1.8337 | 49.68 | 4 | 253.1 | 7.1 | 45.2 | 11.6 |
| 4 0 −6 | 1.8233 | 49.98 | 2 | 333.3 | 6.1 | 98.8 | 27.3 |
| 5 1 −4 | 1.8209 | 50.05 | 4 | 81.7 | 0.7 | 26.5 | 3.9 |
| 2 3 −4 | 1.8119 | 50.32 | 4 | 283.4 | 8.6 | 69.9 | 27.1 |
| 3 3 −3 | 1.8063 | 50.49 | 4 | 109.0 | 1.3 | 33.0 | 6.0 |
| 5 1 1 | 1.7990 | 50.71 | 4 | 299.1 | 9.4 | 74.0 | 30.0 |
| 2 3 3 | 1.7736 | 51.48 | 4 | 110.0 | 1.2 | 24.1 | 3.1 |
| 4 1 −6 | 1.7619 | 51.85 | 4 | 320.5 | 10.3 | 61.6 | 20.0 |
| 5 2 −1 | 1.7389 | 52.59 | 4 | 145.1 | 2.0 | 25.9 | 3.5 |
| 2 2 5 | 1.7329 | 52.78 | 4 | 106.6 | 1.1 | 26.0 | 3.5 |
| 3 2 4 | 1.7291 | 52.91 | 4 | 320.8 | 9.9 | 83.0 | 35.1 |
| 3 2 −6 | 1.7183 | 53.27 | 4 | 170.8 | 2.8 | 37.2 | 7.0 |
| 3 3 −4 | 1.7158 | 53.35 | 4 | 199.3 | 3.7 | 40.4 | 8.2 |
| 0 1 7 | 1.7090 | 53.58 | 4 | 261.7 | 6.4 | 38.8 | 7.5 |
| 4 3 −1 | 1.6951 | 54.05 | 4 | 192.8 | 3.4 | 26.7 | 3.5 |
| 5 1 2 | 1.6908 | 54.20 | 4 | 93.8 | 0.8 | 34.8 | 6.0 |
| 6 0 −2 | 1.6907 | 54.21 | 2 | 338.1 | 5.2 | 59.5 | 8.7 |
| 4 3 −2 | 1.6885 | 54.29 | 4 | 111.0 | 1.1 | 24.2 | 2.9 |
| 1 4 −1 | 1.6807 | 54.56 | 4 | 245.0 | 5.4 | 41.6 | 8.4 |
| 6 0 −1 | 1.6771 | 54.69 | 2 | 224.1 | 2.2 | 42.9 | 4.4 |
| 0 3 5 | 1.6765 | 54.71 | 4 | 272.2 | 6.6 | 54.9 | 14.6 |
| 4 3 0 | 1.6705 | 54.92 | 4 | 178.5 | 2.8 | 47.1 | 10.7 |
| 1 4 1 | 1.6610 | 55.26 | 4 | 144.5 | 1.8 | 38.1 | 6.9 |
| 5 2 −4 | 1.6539 | 55.52 | 4 | 125.1 | 1.3 | 49.0 | 11.3 |
| 0 4 2 | 1.6495 | 55.68 | 4 | 188.2 | 3.0 | 62.3 | 18.3 |
| 1 4 −2 | 1.6452 | 55.84 | 4 | 229.5 | 4.5 | 49.2 | 11.3 |
| 2 3 4 | 1.6391 | 56.06 | 4 | 186.9 | 2.9 | 29.8 | 4.1 |
| 6 1 −3 | 1.6253 | 56.58 | 4 | 306.0 | 7.7 | 64.4 | 19.0 |
| 2 4 −1 | 1.6201 | 56.78 | 4 | 152.7 | 1.9 | 40.9 | 7.6 |
| 1 1 7 | 1.6172 | 56.89 | 4 | 189.5 | 2.9 | 57.6 | 15.1 |
| 3 3 −5 | 1.6096 | 57.18 | 4 | 282.3 | 6.4 | 57.8 | 15.0 |
| 1 4 2 | 1.6088 | 57.21 | 4 | 201.2 | 3.2 | 43.3 | 8.4 |
| 1 3 5 | 1.6068 | 57.29 | 4 | 269.5 | 5.8 | 55.1 | 13.6 |
| 2 2 −7 | 1.6038 | 57.41 | 4 | 177.7 | 2.5 | 43.7 | 8.6 |
| 4 1 −7 | 1.6005 | 57.54 | 4 | 237.8 | 4.5 | 47.4 | 10.0 |
| 6 1 0 | 1.5897 | 57.97 | 4 | 167.3 | 2.2 | 33.4 | 4.9 |
| 6 1 −4 | 1.5830 | 58.24 | 4 | 224.0 | 3.9 | 41.0 | 7.4 |
| 5 2 −5 | 1.5744 | 58.58 | 4 | 223.6 | 3.8 | 49.9 | 10.8 |
| 0 2 7 | 1.5687 | 58.82 | 4 | 147.2 | 1.6 | 35.9 | 5.6 |
| 3 2 −7 | 1.5595 | 59.20 | 4 | 111.7 | 0.9 | 48.4 | 10.0 |
| 6 0 −5 | 1.5592 | 59.21 | 2 | 12.4 | 0.0 | 38.1 | 3.1 |
| 1 3 −6 | 1.5563 | 59.34 | 4 | 55.7 | 0.2 | 28.1 | 3.4 |
| 4 0 5 | 1.5528 | 59.48 | 2 | 192.7 | 1.4 | 96.8 | 19.9 |
| 2 4 2 | 1.5321 | 60.37 | 4 | 169.0 | 2.0 | 50.4 | 10.6 |
| 6 1 1 | 1.5292 | 60.49 | 4 | 27.1 | 0.1 | 29.6 | 3.6 |
| 5 3 −2 | 1.5146 | 61.14 | 4 | 195.5 | 2.6 | 40.5 | 6.7 |
| 5 3 −1 | 1.5121 | 61.25 | 4 | 155.3 | 1.7 | 38.0 | 5.9 |
| 4 3 −5 | 1.5117 | 61.27 | 4 | 188.1 | 2.4 | 43.6 | 7.7 |
| 2 3 5 | 1.5081 | 61.43 | 4 | 151.9 | 1.6 | 36.7 | 5.5 |
| 6 2 −1 | 1.5061 | 61.52 | 4 | 241.3 | 4.0 | 56.5 | 12.9 |
| 6 2 −3 | 1.5032 | 61.65 | 4 | 192.8 | 2.5 | 59.7 | 14.4 |
| 1 2 7 | 1.4968 | 61.95 | 4 | 143.5 | 1.4 | 28.5 | 3.2 |
| 5 3 0 | 1.4875 | 62.38 | 4 | 133.0 | 1.2 | 30.4 | 3.7 |
| 3 4 1 | 1.4839 | 62.54 | 4 | 203.8 | 2.7 | 34.8 | 4.8 |
| 6 2 −4 | 1.4695 | 63.23 | 4 | 91.7 | 0.5 | 29.2 | 3.3 |
| 2 4 3 | 1.4630 | 63.54 | 4 | 105.3 | 0.7 | 51.2 | 10.1 |
| 4 3 3 | 1.4617 | 63.61 | 4 | 134.0 | 1.1 | 27.6 | 2.9 |
| 2 2 −8 | 1.4455 | 64.40 | 4 | 136.4 | 1.1 | 54.0 | 11.0 |
| 5 3 1 | 1.4439 | 64.48 | 4 | 190.4 | 2.2 | 37.8 | 5.4 |
| 3 4 2 | 1.4338 | 64.99 | 4 | 245.8 | 3.7 | 53.6 | 10.7 |
| 2 0 −9 | 1.4196 | 65.72 | 2 | 279.3 | 2.3 | 58.2 | 6.2 |
| 6 2 −5 | 1.4190 | 65.76 | 4 | 6.0 | 0.0 | 27.7 | 2.8 |
| 4 0 6 | 1.4090 | 66.28 | 2 | 225.0 | 1.5 | 62.7 | 7.1 |
| 6 0 3 | 1.4011 | 66.71 | 2 | 242.1 | 1.7 | 50.3 | 4.5 |
| 0 0 9 | 1.3727 | 68.27 | 2 | 249.5 | 1.7 | 61.5 | 6.6 |
| 5 1 −8 | 1.3716 | 68.33 | 4 | 125.2 | 0.9 | 33.4 | 3.9 |
| 4 2 −8 | 1.3662 | 68.64 | 4 | 139.6 | 1.0 | 29.7 | 3.0 |

### Limits

As a test, six supercells were drawn from the harmonic phonons' own distribution of displacements, with zero-point motion. This is the rms force that the harmonic constants miss in them, as a share of the whole, at the first of 100, 300 and 600 K where it passes 40%. A large share need not shift an element's mean frequency much.

| T (K) | All atoms of S8 | Mg | Br | Rb | Au |
| --- | --- | --- | --- | --- | --- |
| 600 | 44% | 42% | 44% | 57% | 37% |

Texture, absorption, anomalous scattering and diffuse scattering are left out. In S8 44% of the rms force at 600 K isn't harmonic, so its values at that temperature and above are rough. No separate long-range electric term is added to the phonons, so the splitting of longitudinal from transverse optical modes is missing at Γ and rough near it.

## Local structure and the atoms' vibrations of polymorph S8

The phonons here are calculated in the learned interatomic potential that was used for the structure search.

Total scattering and X-ray absorption fine structure see distances between atoms, blurred by vibration. Neighbours tend to move together, so the blur is less than their separate motions would give. For two atoms joined by the unit vector d, the mean square relative displacement is σ² = d·U₁·d + d·U₂·d − 2⟨(d·u₁)(d·u₂)⟩, where U is an atom's own mean square displacement and the last term is summed over all the phonons with their phases.

### Polymorph S8

The phonons are the learned potential's, from a supercell of 196 atoms and a mesh of 12×8×6 wave vectors. Distances are those of its static structure, with no thermal expansion.

#### Near contacts

Each row is a set of contacts that symmetry makes equal, in the first shell of its two elements. Two elements are listed if their shortest distance is within 1.25 times the larger of their nearest-neighbour distances. A shell ends at the widest gap in their distances that begins within 1.35 times the shortest. σ² is in Å². The last column is the share of the two atoms' separate motion at 300 K that their moving together removes.

| Pair | Length (Å) | In the primitive cell | σ² at 20 K | σ² at 100 K | σ² at 200 K | σ² at 300 K | σ² at 450 K | σ² at 600 K | Correlation |
| --- | --- | --- | --- | --- | --- | --- | --- | --- | --- |
| Mg–Br | 2.591 | 4 | 0.0038 | 0.0043 | 0.0061 | 0.0084 | 0.0120 | 0.0157 | 80% |
| Mg–Br | 2.615 | 4 | 0.0040 | 0.0047 | 0.0067 | 0.0093 | 0.0133 | 0.0175 | 74% |
| Mg–Br | 2.631 | 4 | 0.0039 | 0.0048 | 0.0070 | 0.0097 | 0.0139 | 0.0183 | 77% |
| Mg–Br | 2.674 | 4 | 0.0045 | 0.0056 | 0.0086 | 0.0121 | 0.0176 | 0.0231 | 65% |
| Mg–Br | 2.682 | 4 | 0.0053 | 0.0067 | 0.0106 | 0.0151 | 0.0220 | 0.0290 | 67% |
| Mg–Br | 2.890 | 4 | 0.0074 | 0.0127 | 0.0224 | 0.0327 | 0.0484 | 0.0643 | 26% |
| Rb–Br | 3.336 | 4 | 0.0042 | 0.0083 | 0.0153 | 0.0225 | 0.0335 | 0.0445 | 61% |
| Rb–Br | 3.439 | 4 | 0.0051 | 0.0105 | 0.0195 | 0.0289 | 0.0430 | 0.0572 | 61% |
| Rb–Br | 3.448 | 4 | 0.0048 | 0.0095 | 0.0175 | 0.0258 | 0.0385 | 0.0512 | 53% |
| Rb–Br | 3.479 | 4 | 0.0049 | 0.0103 | 0.0191 | 0.0283 | 0.0422 | 0.0561 | 43% |
| Rb–Br | 3.492 | 4 | 0.0052 | 0.0112 | 0.0209 | 0.0309 | 0.0461 | 0.0614 | 50% |
| Rb–Br | 3.560 | 4 | 0.0057 | 0.0127 | 0.0240 | 0.0356 | 0.0531 | 0.0707 | 44% |
| Rb–Br | 3.683 | 4 | 0.0069 | 0.0184 | 0.0354 | 0.0527 | 0.0788 | 0.1049 | 27% |
| Rb–Br | 3.739 | 4 | 0.0077 | 0.0208 | 0.0401 | 0.0598 | 0.0894 | 0.1191 | 26% |
| Au–Br | 2.398 | 4 | 0.0013 | 0.0014 | 0.0019 | 0.0026 | 0.0037 | 0.0049 | 95% |
| Au–Br | 2.406 | 4 | 0.0013 | 0.0014 | 0.0020 | 0.0027 | 0.0039 | 0.0051 | 94% |
| Rb–Au | 3.436 | 4 | 0.0040 | 0.0087 | 0.0164 | 0.0243 | 0.0362 | 0.0482 | 58% |

Where a shell is narrow, a measurement sees its thermal σ² and the static variance of its lengths added together. By kind, and split at any gap of over 0.2 Å, these are:

| Pair | Contacts in the primitive cell | Mean length (Å) | Static variance (Å²) | Thermal σ² at 20 K (Å²) | At 300 K | Range of lengths (Å) | Range of σ² at 300 K |
| --- | --- | --- | --- | --- | --- | --- | --- |
| Mg–Br from 2.59 Å | 20 | 2.639 | 0.0012 | 0.0043 | 0.0109 | 2.591 to 2.682 | 0.0084 to 0.0151 |
| Mg–Br from 2.89 Å | 4 | 2.890 | 0.0000 | 0.0074 | 0.0327 | 2.890 to 2.890 | 0.0327 to 0.0327 |
| Rb–Br | 32 | 3.522 | 0.0155 | 0.0056 | 0.0356 | 3.336 to 3.739 | 0.0225 to 0.0598 |
| Au–Br | 8 | 2.402 | 0.0000 | 0.0013 | 0.0027 | 2.398 to 2.406 | 0.0026 to 0.0027 |
| Rb–Au | 4 | 3.436 | 0.0000 | 0.0040 | 0.0243 | 3.436 to 3.436 | 0.0243 to 0.0243 |

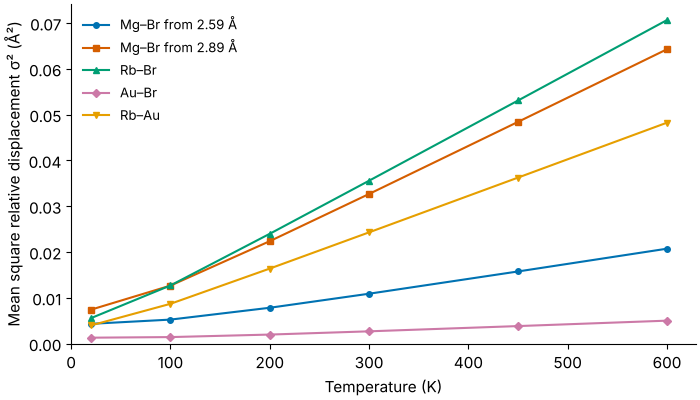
The mean σ² of each kind of near contact in S8. A stiff bond has a small value that rises slowly.

#### Pair distribution

Every pair within 13.5 Å adds a Gaussian of variance σ² at its distance. With ρᵢⱼ(r) the pairs of two elements per Å and per atom, each counted from both of its atoms, ρ the atoms per Å³ and w an element's weight, G(r) = Σ wᵢ·wⱼ·ρᵢⱼ(r)/(⟨w⟩²·r) − 4πr·ρ. Here ρ = 1/29.371. For X-rays w is taken as the atomic number, and for neutrons it is the natural element's scattering length in pymatgen's table. At 300 K, in 1/Å²:

| r (Å) | X-rays | neutrons |
| --- | --- | --- |
| 1.20 | −0.51 | −0.51 |
| 1.30 | −0.56 | −0.56 |
| 1.40 | −0.60 | −0.60 |
| 1.50 | −0.64 | −0.64 |
| 1.60 | −0.68 | −0.68 |
| 1.70 | −0.73 | −0.73 |
| 1.80 | −0.77 | −0.77 |
| 1.90 | −0.81 | −0.81 |
| 2.00 | −0.86 | −0.86 |
| 2.10 | −0.90 | −0.90 |
| 2.20 | −0.94 | −0.94 |
| 2.30 | −0.46 | −0.66 |
| 2.40 | 2.48 | 1.20 |
| 2.50 | −0.23 | 0.06 |
| 2.60 | −0.53 | 0.51 |
| 2.70 | −0.66 | 0.21 |
| 2.80 | −0.96 | −0.56 |
| 2.90 | −1.12 | −0.95 |
| 3.00 | −1.13 | −1.05 |
| 3.10 | −0.98 | −0.96 |
| 3.20 | −0.57 | −0.61 |
| 3.30 | 0.08 | −0.02 |
| 3.40 | 0.74 | 0.60 |
| 3.50 | 1.25 | 1.15 |
| 3.60 | 1.61 | 1.63 |
| 3.70 | 1.78 | 1.88 |
| 3.80 | 1.72 | 1.80 |
| 3.90 | 1.41 | 1.40 |
| 4.00 | 0.87 | 0.77 |
| 4.10 | 0.29 | 0.13 |
| 4.20 | −0.15 | −0.31 |
| 4.30 | −0.38 | −0.53 |
| 4.40 | −0.45 | −0.60 |
| 4.50 | −0.41 | −0.56 |
| 4.60 | −0.31 | −0.45 |
| 4.70 | −0.12 | −0.21 |
| 4.80 | 0.08 | 0.05 |
| 4.90 | −0.13 | −0.21 |
| 5.00 | −0.25 | −0.34 |
| 5.10 | −0.26 | −0.31 |
| 5.20 | −0.30 | −0.29 |
| 5.30 | −0.45 | −0.40 |
| 5.40 | −0.61 | −0.59 |
| 5.50 | −0.62 | −0.68 |
| 5.60 | −0.49 | −0.63 |
| 5.70 | −0.37 | −0.51 |
| 5.80 | −0.28 | −0.33 |
| 5.90 | −0.19 | −0.10 |
| 6.00 | −0.10 | 0.10 |
| 6.10 | −0.07 | 0.20 |
| 6.20 | −0.09 | 0.24 |
| 6.30 | −0.06 | 0.28 |
| 6.40 | 0.16 | 0.42 |
| 6.50 | 0.52 | 0.64 |
| 6.60 | 0.86 | 0.80 |
| 6.70 | 1.03 | 0.83 |
| 6.80 | 0.97 | 0.68 |
| 6.90 | 0.73 | 0.42 |
| 7.00 | 0.42 | 0.15 |
| 7.10 | 0.15 | −0.04 |
| 7.20 | −0.01 | −0.12 |
| 7.30 | −0.07 | −0.14 |
| 7.40 | −0.08 | −0.15 |
| 7.50 | −0.10 | −0.15 |
| 7.60 | −0.14 | −0.14 |
| 7.70 | −0.18 | −0.12 |
| 7.80 | −0.22 | −0.11 |
| 7.90 | −0.26 | −0.13 |
| 8.00 | −0.29 | −0.17 |

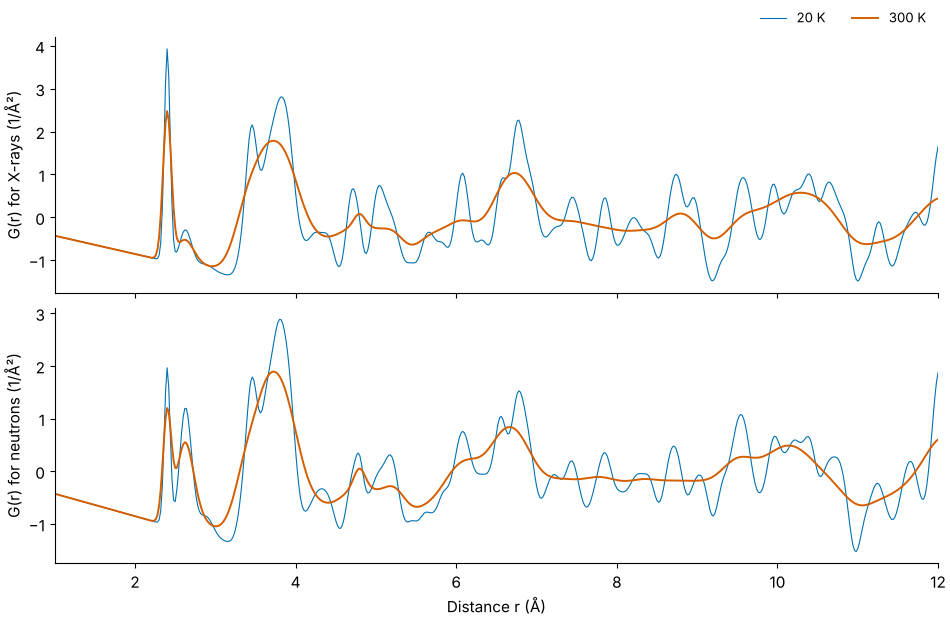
The reduced pair distribution function of S8 at 20 and 300 K, weighted for X-rays and for neutrons. The peaks' widths come from harmonic vibration alone, with no instrument's blur.

#### Kinetic energies and isotopes

An atom's kinetic energy K is half of its share of every mode's energy, and its mean force constant is its mass times its mean square angular frequency. K exceeds the classical 3kT/2 by an amount that, when hot, goes as the force constant over the mass, so among one element's sites the stiffest draws the heavy isotopes most. Modes too soft to count elsewhere are given their classical energy here. For a nominal isotope one unit heavier than the element's mean mass m, whether or not it has one, ln β = (K/kT − 3/2)/(m + 1), to first order in the mass. For the first site below at 300 K that is (42.515/25.852 − 1.5)/(24.30 + 1) = 5.71×10⁻³. Between two phases at equilibrium the difference of their 1000 ln β is the vibrational part of the fractionation, per thousand. In the heaviest elements the nucleus's size matters more.

| Element | Atoms | Nearest neighbour (Å) | K at 20 K (meV) | K at 300 K | K at 600 K | Force constant (N/m) | 1000 ln β at 300 K | At 600 K |
| --- | --- | --- | --- | --- | --- | --- | --- | --- |
| Mg | 4 | 2.591 | 19.960 | 42.515 | 79.460 | 74 | 5.71 | 1.45 |
| Br | 4 | 2.406 | 11.292 | 40.225 | 78.288 | 93 | 0.69 | 0.17 |
| Br | 4 | 2.398 | 9.889 | 39.998 | 78.174 | 79 | 0.58 | 0.15 |
| Br | 4 | 2.674 | 9.413 | 39.646 | 77.993 | 55 | 0.42 | 0.10 |
| Br | 4 | 2.591 | 9.739 | 39.754 | 78.048 | 63 | 0.47 | 0.12 |
| Rb | 4 | 3.336 | 6.568 | 39.168 | 77.751 | 26 | 0.17 | 0.04 |
| Au | 4 | 2.398 | 7.199 | 39.557 | 77.951 | 124 | 0.15 | 0.04 |

### Limits

As a test, six supercells were drawn from the harmonic phonons' own distribution of displacements, with zero-point motion. This is the rms force that the harmonic constants miss in them, as a share of the whole, at the first of 100, 300 and 600 K where it passes 40%. A large share need not shift an element's mean frequency much.

| T (K) | All atoms of S8 | Mg | Br | Rb | Au |
| --- | --- | --- | --- | --- | --- |
| 600 | 44% | 42% | 44% | 57% | 37% |

The motion is harmonic, so the peaks are symmetric. These values have no error bar of their own. In S8 44% of the rms force at 600 K isn't harmonic, so its values at that temperature and above are rough. No separate long-range electric term is added to the phonons, so the splitting of longitudinal from transverse optical modes is missing at Γ and rough near it.
